# Simulated properties of Ce2CuSi3S9F, polymorph S58

The nominal charges in Ce2CuSi3S9F are Ce +3, Cu +1, Si +4, S -2 and F -1. A structure search gave the polymorphs and their orderings their names. “The learned potential” is the interatomic potential of that search. Our DFT code, like VASP, is a plane-wave DFT code. r²SCAN+EpsX is a hybrid whose share of exact exchange is set by the crystal's calculated ε∞. These logs supplement a report on the compound, whose other calculations supply the inputs that aren't derived here.

S58, an ordered state, as partly relaxed in r²SCAN+rVV10 with no U, in fractional coordinates:
P1; a 5.537, b 6.424, c 19.935, α 88.7, β 89.9, γ 89.3
Ce 0.794 0.110 0.962
Ce 0.289 0.623 0.835
Ce 0.164 0.123 0.463
Ce 0.662 0.647 0.335
Si 0.284 0.711 0.614
Si 0.656 0.082 0.790
Si 0.766 0.617 0.515
Si 0.663 0.463 0.113
Si 0.294 0.112 0.290
Si 0.180 0.583 0.016
Cu 0.211 0.228 0.690
Cu 0.729 0.936 0.191
S 0.154 0.581 0.520
S 0.282 0.058 0.789
S 0.266 0.336 0.953
S 0.648 0.599 0.616
S 0.755 0.360 0.834
S 0.143 0.566 0.700
S 0.223 0.033 0.601
S 0.264 0.861 0.965
S 0.775 0.827 0.851
S 0.790 0.605 0.019
S 0.670 0.089 0.289
S 0.685 0.364 0.455
S 0.801 0.598 0.199
S 0.197 0.384 0.339
S 0.731 0.142 0.101
S 0.292 0.556 0.116
S 0.683 0.890 0.462
S 0.174 0.853 0.348
F 0.766 0.068 0.716
F 0.186 0.106 0.216
Ce has 7 or 8 S at 2.80–3.39 Å (uncounted ones from 3.40); Si has 4 S/F at 1.60–2.19 Å; Cu has 3 S at 2.21–2.26 Å.
By those neighbours, the Ce polyhedra share corners and edges with one another and form sheets; the Si polyhedra share corners with one another and form isolated groups and chains; no two Cu share an anion. All the bonds between cations and anions together form a three-dimensional network.

A calculation below may use another cell or other axes, or relax the structure again.

## Magnetism of Ce2CuSi3S9F, polymorph S58

These runs look for the magnetic ground state. They fix a Hubbard U, try several fillings of the open shells, and go on to compare spin orders where there are any to compare.

Starting structure, polymorph S58, from a relaxation in r²SCAN+rVV10 that didn't meet its tolerances
atoms  volume (Å³ an atom)
32     22.152

Our DFT code, linear response in r²SCAN+U, polymorph S58, in a first state, with U in = Ce 4.0 eV, cell repeated 2×1×1
Crystal: 64 atoms, lattice volume = 1417.723 Å³
Ce (atom 28 and its equivalents): n₀ = 1.1191, χ₀ = -0.0467 eV⁻¹, χ = -0.0398 eV⁻¹, U = 3.680 eV
Ce (atom 29 and its equivalents): n₀ = 1.1248, χ₀ = -0.0496 eV⁻¹, χ = -0.0418 eV⁻¹, U = 3.737 eV
Ce (atom 30 and its equivalents): n₀ = 1.1234, χ₀ = -0.0491 eV⁻¹, χ = -0.0414 eV⁻¹, U = 3.786 eV
Ce (atom 31 and its equivalents): n₀ = 1.1295, χ₀ = -0.0523 eV⁻¹, χ = -0.0436 eV⁻¹, U = 3.809 eV

Our DFT code, linear response in r²SCAN+U, polymorph S58, in the lowest state of the search below, with U in = Ce 3.75 eV, cell repeated 2×1×1
Crystal: 64 atoms, lattice volume = 1417.723 Å³
Ce (atom 28 and its equivalents): n₀ = 1.1242, χ₀ = -0.0505 eV⁻¹, χ = -0.0424 eV⁻¹, U = 3.796 eV
Ce (atom 29 and its equivalents): n₀ = 1.1301, χ₀ = -0.0530 eV⁻¹, χ = -0.0441 eV⁻¹, U = 3.821 eV
Ce (atom 30 and its equivalents): n₀ = 1.1286, χ₀ = -0.0524 eV⁻¹, χ = -0.0436 eV⁻¹, U = 3.868 eV
Ce (atom 31 and its equivalents): n₀ = 1.1350, χ₀ = -0.0559 eV⁻¹, χ = -0.0459 eV⁻¹, U = 3.890 eV

U by element, polymorph S58. The U used comes from the state before the last search, as the mean over that element's sites, and the last column is how far it moves when recalculated in that search's lowest state
element  U used (eV)  from             change (eV)
Ce       3.75         linear response  0.09

Occupation-matrix control in r²SCAN+U, polymorph S58, Ce with 1 electrons: 11 of 11 starts converged (its two orbital bases give 11 distinct high-spin fillings), and the lowest 10 are listed.

start                above lowest (eV an ion)  gap (eV)  moments (μB)
↑ z(x2-y2), ↓ none   0.0000                    2.16      Ce |m| 0.99 to 0.99
↑ y(z2-x2), ↓ none   0.0000                    2.16      Ce |m| 0.99 to 0.99
↑ yz2, ↓ none        0.0000                    2.16      Ce |m| 0.99 to 0.99
↑ xz2, ↓ none        0.0000                    2.16      Ce |m| 0.99 to 0.99
↑ x(x2-3y2), ↓ none  0.0000                    2.15      Ce |m| 0.99 to 0.99
↑ x3, ↓ none         0.0000                    2.16      Ce |m| 0.99 to 0.99
↑ y3, ↓ none         0.0000                    2.16      Ce |m| 0.99 to 0.99
↑ y(3x2-y2), ↓ none  0.0001                    2.16      Ce |m| 0.99 to 0.99
↑ x(y2-z2), ↓ none   0.0216                    2.16      Ce |m| 0.98 to 0.99
↑ xyz, ↓ none        0.1065                    2.14      Ce |m| 0.98 to 0.99

The routes to the ground state at that U, polymorph S58. Each is named for its start, which the run is free to leave. The fillings tried have the nominal charge's count of electrons, or one within an electron of it. Where none of them beat the state that the search began with, an element's lowest filling is that state's
route                          E (eV)         gap (eV)  moments (μB)
lowest of all                  -61417.68624   2.158     Ce +0.99,+0.99,+0.99,+0.99
each element's lowest filling  -61417.68624   2.159     Ce +0.99,+0.99,+0.99,+0.99
Our code's search              -61417.68598   2.165     Ce +0.99,+0.99,+0.99,-0.99
U-ramping                      not converged            none

Unlike fillings after relaxation of the cell and atoms in r²SCAN+U+D4, polymorph S58. The spin orders are calculated on filling 2
state      atoms  volume (Å³ an atom)  space group  E (eV)        gap (eV)  moments (μB)
filling 1  32     22.287               P1           -61421.48641  2.165     Ce +0.99,+0.99,+0.99,+0.99
filling 2  32     22.295               P1           -61421.48645  2.156     Ce +0.99,+0.99,+0.99,+0.99

The primitive cell to which the supercells and wavevectors below refer, and its spins, polymorph S58
a =   5.5623   0.0083  -0.0017  (Å; length 5.562)
b =   0.0683   6.4194   0.0042  (Å; length 6.420)
c =   0.0475   0.4704  19.9807  (Å; length 19.986)
element  fractional position   moment (μB)
Ce       0.7983 0.1086 0.9616  +0.99
Ce       0.2933 0.6225 0.8349  +0.99
Ce       0.1564 0.1163 0.4625  +0.99
Ce       0.6602 0.6404 0.3348  +0.99

Collinear spin orders in r²SCAN+U, polymorph S58, with the occupation matrices held (which in tests changed such energies by up to about a third): the lowest 14 of 36, each against parallel spins in its own supercell (rows of the matrix on the primitive cell)
supercell    spins         above parallel (meV a primitive cell)  gap (eV)
100/020/001  uududdud      -0.092                                 2.22
100/020/001  uuuddddu      -0.088                                 2.22
100/020/001  uuuudddd      -0.080                                 2.21
100/011/002  uuuudddd      -0.070                                 2.21
100/020/001  uudddduu      -0.062                                 2.22
110/020/001  udduduud      -0.061                                 2.21
110/020/001  ududdudu      -0.052                                 2.22
100/010/001  uudd          -0.037                                 2.19
120/030/001  uududduuddud  -0.029                                 2.21
110/020/001  uududdud      -0.027                                 2.21
100/010/001  uduu          -0.026                                 2.18
110/020/001  uuuddddu      -0.023                                 2.21
100/011/002  uduuduuu      -0.021                                 2.18
100/010/001  uddd          -0.018                                 2.18

The order that is called the lowest from here on, polymorph S58
uuuudddd in 100/011/002
It lies 0.022 meV a primitive cell above uududdud in 100/020/001, and is taken because a near-tie goes to the earlier supercell in a fixed list, and to parallel spins.

Heisenberg fit, E = −Σ J s·s′ over pairs of unit spins within 8.56 Å, polymorph S58: 36 orders, rms energy 0.058 meV, rms miss of an order that is left out 0.044 meV
pair   distance (Å)  pairs a cell  J (meV)         error (meV)
Ce–Ce  4.88–4.89     2             0.005           0.004
Ce–Ce  4.91–4.91     1             0.006           0.005
Ce–Ce  4.96–4.97     3             0.002           0.003
Ce–Ce  4.98–4.98     1             0.012           0.005
Ce–Ce  5.05–5.05     1             0.004           0.005
Ce–Ce  5.56–5.56     4             0.003           0.002
Ce–Ce  6.42–6.42     4             -0.008          0.001
Ce–Ce  8.01–8.01     1             not determined
Ce–Ce  8.05–8.05     1             not determined
Ce–Ce  8.23–8.23     1             not determined
Ce–Ce  8.31–8.31     1             not determined
Ce–Ce  8.44–8.44     4             not determined
Ce–Ce  8.55–8.55     4             not determined

Our DFT code, HSE06, polymorph S58, the lowest order, run in supercell 100/011/002
Crystal: 64 atoms, lattice volume = 1426.852 Å³
Magnetization: 0.0000 μB (232.0000 up, 232.0000 down)
Absolute magnetization: 8.5960 μB (∫|ρ↑−ρ↓|, with the PAW one-centre terms)
E sigma→0 (E₀):  -122565.521312 eV

Our DFT code, HSE06, polymorph S58, a rival (uudd in 100/010/001), run in supercell 100/011/002
Crystal: 64 atoms, lattice volume = 1426.852 Å³
Magnetization: 0.0000 μB (232.0000 up, 232.0000 down)
Absolute magnetization: 8.6268 μB (∫|ρ↑−ρ↓|, with the PAW one-centre terms)
E sigma→0 (E₀):  -122565.521385 eV

That rival above the lowest order, polymorph S58. It is the closest among the orders that fit one supercell with the lowest, kept their moments before the hybrid and differ from it in the fitted pairs' alignments. The hybrid's difference is rounded to a hundredth of a meV
functional  meV a primitive cell
r²SCAN+U    0.033
HSE06       -0.040
other orders that lie below that rival in r²SCAN+U and weren't run in HSE06: 6, the nearest within 0.008 meV of the lowest

No Monte Carlo for polymorph S58, as the fit doesn't determine the couplings: the orders' rms energy is under a tenth of a meV
range of the orders' energies, a spin, over k_B (K): 0.608

The lowest order after its own relaxation in r²SCAN+U+D4, polymorph S58. A supercell has its own k-mesh, so this energy doesn't compare with the primitive cell's
state         atoms  volume (Å³ an atom)  space group  E (eV)         gap (eV)  moments (μB)
lowest order  64     22.295               P1           -122843.01222  2.209     Ce +0.99,+0.99,+0.99,+0.99,-0.99,-0.99,-0.99,-0.99



Our DFT code, the run with spin–orbit coupling, polymorph S58. Fully relativistic potentials give this energy a zero of its own.
r²SCAN+U gives a shell that isn't half full too little orbital moment, in an f shell by several times, so its orbital and total moments here are unreliable
Magnetization: |M| = 0.0000 μB,  M = (+0.0000, +0.0000, -0.0000) μB
E sigma→0 (E₀):  -122698.566705 eV
Magnetization: |M| = 0.0000 μB,  M = (+0.0000, -0.0000, -0.0000) μB
E sigma→0 (E₀):  -122698.567396 eV
--- Hubbard shell moments (per corrected site; Tr N in electrons; μ in μ_B) ---
  shell 0 (Ce): Tr N=1.1199  μ_S=(+0.9979, -0.0002, -0.0001)  μ_L=(-0.2050, +0.0030, +0.0025)  μ=(+0.7929, +0.0028, +0.0024)
  shell 1 (Ce): Tr N=1.1258  μ_S=(+1.0007, -0.0001, +0.0001)  μ_L=(-0.2034, +0.0048, -0.0059)  μ=(+0.7973, +0.0047, -0.0058)
  shell 2 (Ce): Tr N=1.1234  μ_S=(+1.0001, +0.0001, +0.0001)  μ_L=(-0.2045, +0.0012, -0.0031)  μ=(+0.7956, +0.0013, -0.0030)
  shell 3 (Ce): Tr N=1.1303  μ_S=(-1.0015, -0.0001, +0.0000)  μ_L=(+0.2056, +0.0000, -0.0041)  μ=(-0.7959, -0.0000, -0.0041)
  shell 4 (Ce): Tr N=1.1199  μ_S=(-0.9979, +0.0002, +0.0001)  μ_L=(+0.2050, -0.0030, -0.0025)  μ=(-0.7929, -0.0028, -0.0024)
  (the other shells' lines are left out)

Our DFT code, high-frequency dielectric tensor by linear response in HSE06, polymorph S58, and the hybrid's share of exact exchange
  4.608   -0.053   -0.004
 -0.053    5.157   -0.044
 -0.004   -0.044    5.114
3 / trace = 3 / 14.879 = 0.202
Our DFT code warned that the k-mesh looks too coarse for this response.

On the structure relaxed in r2SCAN+EpsX+D4, polymorph S58 (64 atoms, P1, 22.152 Å³ an atom). The gaps are between the points of a coarse k-mesh, and so are upper limits
method and order                E (eV)         gap (eV)  net moment (μB)  moments (μB)
r2SCAN+EpsX+D4, lowest order    -122828.27424  3.697     0.0              Ce +0.99,+0.99,+0.99,+0.99,-0.99,-0.99,-0.99,-0.99
r2SCAN+EpsX+D4, parallel spins  -122828.27459  3.647     8.0              Ce +0.99,+0.99,+0.99,+0.99,+0.99,+0.99,+0.99,+0.99
HSE06+D4, lowest order          -122582.65571  3.194     0.0              Ce +0.98,+0.99,+0.99,+0.99,-0.98,-0.99,-0.99,-0.99

The lowest order's own cell after that relaxation, and its moments over 0.3 μB, polymorph S58
a =  -5.5454  -0.0459   0.0057  (Å; length 5.546)
b =   0.2228  12.8613  -0.0355  (Å; length 12.863)
c =   0.0750   6.0270 -19.8979  (Å; length 20.791)
element  fractional position   moment (μB)
Ce       0.1912 0.5453 0.0400  +0.99
Ce       0.7031 0.7364 0.1643  +0.99
Ce       0.8497 0.2891 0.5379  +0.99
Ce       0.3384 0.4871 0.6649  +0.99
Ce       0.1912 0.0453 0.0400  -0.99
Ce       0.7031 0.2364 0.1643  -0.99
Ce       0.8497 0.7891 0.5379  -0.99
Ce       0.3384 0.9871 0.6649  -0.99

### Limits

An order is the lowest only among the collinear ones that were tried, and on the one state of the open shells that they started from. Any temperature is for classical spins with fitted couplings. For an open f shell that isn't half filled, those leave out the shell's large anisotropy, and the temperature is no prediction.

## Charges and bonding of Ce2CuSi3S9F in polymorph S58

It is one ordered structure, in space group P1.

Bader's analysis divides space at the surfaces across which the electron density has no gradient, so that each nucleus has a basin. The basins were found in the density of all electrons, rebuilt from the projector-augmented waves, with the weights of Yu and Trinkle in critic2. The smooth valence density was then added up in them, since a grid can't resolve the cusps at the nuclei.

The cell has 32 atoms, and these vectors in Å, which fix the axes x, y and z and all fractional coordinates: a₁ = (5.5373, 0.0084, -0.0018); a₂ = (0.0680, 6.4235, -0.0033); a₃ = (0.0471, 0.4474, 19.9295). The density is that of r²SCAN+rVV10 in VASP at 600 eV, on a 3×3×1 mesh of k-points, and is tabulated on a grid of 80×96×288 points. A Hubbard U − J of 6.3 eV on the f shell of Ce is added, as calculated in VASP for this composition, from linear response, and the structure is kept as it was relaxed, without a U and with the relaxation's own spins. The spins are in the lowest collinear order that was found for a cell of 32 atoms, with opposed sublattices.

```
       N       E                     dE             d eps       ncg     rms          rms(c)
DAV:   1    -0.385659646006E+03   -0.38566E+03   -0.10689E-03  4605   0.931E-02    0.255E-02
DAV:   2    -0.385659648628E+03   -0.26217E-05   -0.39849E-05  3210   0.267E-02    0.225E-02
DAV:   3    -0.385659648066E+03    0.56203E-06   -0.14131E-05  2400   0.366E-02    0.151E-02
DAV:   4    -0.385659650309E+03   -0.22430E-05   -0.15017E-05  2370   0.144E-02    0.137E-02
DAV:   5    -0.385659651644E+03   -0.13356E-05   -0.67073E-06  2355   0.198E-02
   1 F= -.38565965E+03 E0= -.38565965E+03  d E =-.108084E-20  mag=    -0.0000
```

This is critic2's table, with the atoms in order of atomic number. Volumes are in bohr³, each of 0.14818 Å³. The last column has the valence electrons in each basin, and the columns cp, ncp and mult, which label the sites, aren't used. Nor are Pop and Lap, the sums of the whole density and its Laplacian, which the cusps spoil.

```
* Integrated atomic properties
# Integrable properties 1 to 4
# Id   cp   ncp   Name  Z   mult     Volume            Pop             Lap          electrons
  1    1    1      F    9   --   1.17892389E+02  9.82082222E+00 -2.14041746E-03  7.86801694E+00
  2    2    2      F    9   --   1.18105169E+02  9.91757168E+00  1.01900231E-01  7.86760373E+00
  3    3    3      Si   14  --   4.22998682E+01  1.14112257E+01  3.76162244E-01  1.43568342E+00
  4    4    4      Si   14  --   3.23366191E+01  1.08591107E+01 -4.23219130E-02  1.18497470E+00
  5    5    5      Si   14  --   3.90377011E+01  1.11534638E+01  2.21775139E-01  1.39798271E+00
  6    6    6      Si   14  --   4.18748245E+01  1.11788973E+01  4.70458320E-01  1.43157267E+00
  7    7    7      Si   14  --   3.23291468E+01  1.08299821E+01 -1.66716722E-01  1.18253758E+00
  8    8    8      Si   14  --   3.92602925E+01  1.11262784E+01  2.65986309E-02  1.40436279E+00
  9    9    9      S    16  --   1.84505371E+02  1.70664835E+01 -4.47197819E-01  7.36903269E+00
  10   10   10     S    16  --   1.81913543E+02  1.68845831E+01  1.65860349E-01  7.27234768E+00
  11   11   11     S    16  --   1.88606377E+02  1.70456454E+01  2.37061699E-01  7.33061731E+00
  12   12   12     S    16  --   2.21435959E+02  1.69194268E+01 -1.57616759E-01  7.30118190E+00
  13   13   13     S    16  --   1.96054548E+02  1.68295640E+01  1.69884539E-01  7.33485295E+00
  14   14   14     S    16  --   1.95852104E+02  1.67615401E+01 -1.81009879E+00  7.19862270E+00
  15   15   15     S    16  --   2.23686570E+02  1.82109780E+01  2.71988224E-01  7.22367798E+00
  16   16   16     S    16  --   1.95549864E+02  1.73163304E+01 -6.25196261E-02  7.31297472E+00
  17   17   17     S    16  --   1.83063508E+02  1.74849741E+01  3.32657325E-02  7.32575910E+00
  18   18   18     S    16  --   1.84074919E+02  1.74308663E+01 -4.42989570E-03  7.36001738E+00
  19   19   19     S    16  --   1.80467383E+02  1.67237971E+01  1.72337715E-01  7.24954806E+00
  20   20   20     S    16  --   1.92285237E+02  1.85627176E+01  1.80568732E-01  7.31563481E+00
  21   21   21     S    16  --   1.98129149E+02  1.69629164E+01 -4.15016279E-01  7.20306586E+00
  22   22   22     S    16  --   1.95693565E+02  1.71709713E+01 -1.20633668E-02  7.33679714E+00
  23   23   23     S    16  --   2.22536488E+02  1.69355913E+01  1.87209670E-01  7.21945471E+00
  24   24   24     S    16  --   2.20186585E+02  1.67923590E+01 -3.75347251E-01  7.30097736E+00
  25   25   25     S    16  --   1.90074612E+02  1.70587034E+01 -3.17591388E-01  7.33170627E+00
  26   26   26     S    16  --   1.84532898E+02  1.89104353E+01 -7.03633402E-02  7.32655012E+00
  27   27   27     Cu   29  --   1.05789774E+02  3.38951078E+01  1.42278834E+00  1.04586236E+01
  28   28   28     Cu   29  --   1.08522901E+02  2.84529047E+01  3.05134183E-01  1.04779259E+01
  29   29   29     Ce   58  --   1.42051956E+02  5.34352855E+01 -4.63699546E-01  9.99572203E+00
  30   30   30     Ce   58  --   1.41977255E+02  5.46706528E+01 -2.69660422E-01  9.99340800E+00
  31   31   31     Ce   58  --   1.42028052E+02  5.86469626E+01  7.70419315E-02  9.98701070E+00
  32   32   32     Ce   58  --   1.41484296E+02  5.50689113E+01  1.96747858E-01  1.00017556E+01
------------------------------------------------------------------------------------------------
  Sum                            4.78363892E+03  6.81535060E+02 -3.43949869E-12  2.15999999E+02
```

critic2 took 5.3 s, reading the grids included, with 16 threads (AMD EPYC).

The basins hold 216.000 of the cell's 216 valence electrons, and fill 708.86 of its 708.86 Å³. An atom's charge is the valence count that the calculation gives it, less the electrons N in its basin. Its radius is that of a sphere of the basin's volume.

The moments are sums of VASP's spin density in soft-edged spheres round the atoms, as large as can be without overlapping (radii Ce 1.27 Å). They miss the spin between the spheres, so they can lie below VASP's projected moments.

| Site | Atoms | Fractional position | Valence | N | Charge (e) | Volume (Å³) | Radius (Å) | Moment in a sphere (μB) |
| --- | --- | --- | --- | --- | --- | --- | --- | --- |
| Ce1 | 1 | 0.794 0.110 0.962 | 12 | 9.996 | +2.004 | 21.05 | 1.71 | +0.99 |
| Ce2 | 1 | 0.289 0.623 0.835 | 12 | 9.993 | +2.007 | 21.04 | 1.71 | +0.99 |
| Ce3 | 1 | 0.164 0.123 0.463 | 12 | 9.987 | +2.013 | 21.05 | 1.71 | -0.99 |
| Ce4 | 1 | 0.662 0.647 0.335 | 12 | 10.002 | +1.998 | 20.97 | 1.71 | -0.99 |
| Si1 | 1 | 0.284 0.711 0.614 | 4 | 1.436 | +2.564 | 6.27 | 1.14 | 0.00 |
| Si2 | 1 | 0.656 0.082 0.790 | 4 | 1.185 | +2.815 | 4.79 | 1.05 | 0.00 |
| Si3 | 1 | 0.766 0.617 0.515 | 4 | 1.398 | +2.602 | 5.78 | 1.11 | 0.00 |
| Si4 | 1 | 0.663 0.463 0.113 | 4 | 1.432 | +2.568 | 6.21 | 1.14 | 0.00 |
| Si5 | 1 | 0.294 0.112 0.290 | 4 | 1.183 | +2.817 | 4.79 | 1.05 | 0.00 |
| Si6 | 1 | 0.180 0.583 0.016 | 4 | 1.404 | +2.596 | 5.82 | 1.12 | 0.00 |
| Cu1 | 1 | 0.211 0.228 0.690 | 11 | 10.459 | +0.541 | 15.68 | 1.55 | 0.00 |
| Cu2 | 1 | 0.729 0.936 0.191 | 11 | 10.478 | +0.522 | 16.08 | 1.57 | 0.00 |
| S1 | 1 | 0.154 0.581 0.520 | 6 | 7.369 | -1.369 | 27.34 | 1.87 | 0.00 |
| S2 | 1 | 0.282 0.058 0.789 | 6 | 7.272 | -1.272 | 26.96 | 1.86 | 0.00 |
| S3 | 1 | 0.266 0.336 0.953 | 6 | 7.331 | -1.331 | 27.95 | 1.88 | -0.01 |
| S4 | 1 | 0.648 0.599 0.616 | 6 | 7.301 | -1.301 | 32.81 | 1.99 | 0.00 |
| S5 | 1 | 0.755 0.360 0.834 | 6 | 7.335 | -1.335 | 29.05 | 1.91 | -0.01 |
| S6 | 1 | 0.143 0.566 0.700 | 6 | 7.199 | -1.199 | 29.02 | 1.91 | 0.00 |
| S7 | 1 | 0.223 0.033 0.601 | 6 | 7.224 | -1.224 | 33.15 | 1.99 | 0.00 |
| S8 | 1 | 0.264 0.861 0.965 | 6 | 7.313 | -1.313 | 28.98 | 1.91 | -0.01 |
| S9 | 1 | 0.775 0.827 0.851 | 6 | 7.326 | -1.326 | 27.13 | 1.86 | -0.01 |
| S10 | 1 | 0.790 0.605 0.019 | 6 | 7.360 | -1.360 | 27.28 | 1.87 | 0.00 |
| S11 | 1 | 0.670 0.089 0.289 | 6 | 7.250 | -1.250 | 26.74 | 1.86 | 0.00 |
| S12 | 1 | 0.685 0.364 0.455 | 6 | 7.316 | -1.316 | 28.49 | 1.89 | +0.01 |
| S13 | 1 | 0.801 0.598 0.199 | 6 | 7.203 | -1.203 | 29.36 | 1.91 | 0.00 |
| S14 | 1 | 0.197 0.384 0.339 | 6 | 7.337 | -1.337 | 29.00 | 1.91 | +0.01 |
| S15 | 1 | 0.731 0.142 0.101 | 6 | 7.220 | -1.220 | 32.98 | 1.99 | 0.00 |
| S16 | 1 | 0.292 0.556 0.116 | 6 | 7.301 | -1.301 | 32.63 | 1.98 | 0.00 |
| S17 | 1 | 0.683 0.890 0.462 | 6 | 7.332 | -1.332 | 28.17 | 1.89 | +0.01 |
| S18 | 1 | 0.174 0.853 0.348 | 6 | 7.327 | -1.327 | 27.34 | 1.87 | +0.01 |
| F1 | 1 | 0.766 0.068 0.716 | 7 | 7.868 | -0.868 | 17.47 | 1.61 | 0.00 |
| F2 | 1 | 0.186 0.106 0.216 | 7 | 7.868 | -0.868 | 17.50 | 1.61 | 0.00 |

For an error bar the charges were found again in r²SCAN+U with lighter settings: 500 eV, a 2×2×1 mesh, a grid of 72×80×240 points and no rVV10.

```
* Integrated atomic properties
# Integrable properties 1 to 4
# Id   cp   ncp   Name  Z   mult     Volume            Pop             Lap          electrons
  1    1    1      F    9   --   1.18146443E+02  9.86002175E+00  9.31815679E-02  7.86478837E+00
  2    2    2      F    9   --   1.18225109E+02  9.78562264E+00  1.50869795E-01  7.86443714E+00
  3    3    3      Si   14  --   4.24288089E+01  1.11585713E+01  3.33667481E-01  1.44440573E+00
  4    4    4      Si   14  --   3.26584895E+01  1.07048545E+01  1.42514793E-01  1.19272584E+00
  5    5    5      Si   14  --   3.91364322E+01  1.11837242E+01  2.61847295E-02  1.40287682E+00
  6    6    6      Si   14  --   4.21069851E+01  1.20678595E+01 -8.51461125E-02  1.44200799E+00
  7    7    7      Si   14  --   3.26768640E+01  1.13763539E+01 -3.46355070E-01  1.19214642E+00
  8    8    8      Si   14  --   3.93595770E+01  1.13436373E+01  9.79839640E-02  1.40882948E+00
  9    9    9      S    16  --   1.84704954E+02  1.70112766E+01  1.11878324E+00  7.36766176E+00
  10   10   10     S    16  --   1.82088421E+02  1.66876367E+01 -1.43153458E-01  7.27076656E+00
  11   11   11     S    16  --   1.88477212E+02  1.71554694E+01  2.71629901E-01  7.33024958E+00
  12   12   12     S    16  --   2.22252941E+02  1.75347001E+01 -3.04327871E-01  7.30006862E+00
  13   13   13     S    16  --   1.95958581E+02  1.69956601E+01  6.29328767E-02  7.33477005E+00
  14   14   14     S    16  --   1.95276598E+02  1.74509356E+01 -2.73042195E-01  7.19623946E+00
  15   15   15     S    16  --   2.23134114E+02  1.73911389E+01 -9.52387383E-01  7.22020847E+00
  16   16   16     S    16  --   1.95491682E+02  1.70957316E+01 -2.00266987E-01  7.31359125E+00
  17   17   17     S    16  --   1.83085989E+02  1.77994528E+01  4.39399160E-02  7.32497812E+00
  18   18   18     S    16  --   1.84356740E+02  1.67236892E+01 -1.13656033E-02  7.35969568E+00
  19   19   19     S    16  --   1.80617139E+02  1.69340262E+01  1.36672740E-01  7.24564904E+00
  20   20   20     S    16  --   1.92330121E+02  1.76910549E+01  4.60545139E-02  7.31652145E+00
  21   21   21     S    16  --   1.97685770E+02  1.70942696E+01 -2.37558289E-01  7.20090229E+00
  22   22   22     S    16  --   1.95639555E+02  1.70541701E+01 -1.88171334E-02  7.33668907E+00
  23   23   23     S    16  --   2.21978374E+02  1.68103900E+01  1.88022535E-01  7.21595136E+00
  24   24   24     S    16  --   2.21031586E+02  1.73356793E+01  1.86746414E-01  7.29966352E+00
  25   25   25     S    16  --   1.89948883E+02  1.79407242E+01  7.91667296E-01  7.33182191E+00
  26   26   26     S    16  --   1.84623635E+02  1.66766878E+01  9.35306280E-02  7.32631022E+00
  27   27   27     Cu   29  --   1.05259296E+02  2.76157778E+01 -1.15572802E-01  1.04573588E+01
  28   28   28     Cu   29  --   1.07792652E+02  2.72724912E+01  2.42493168E-01  1.04757121E+01
  29   29   29     Ce   58  --   1.41947851E+02  5.57119593E+01 -4.77044726E-01  9.99168797E+00
  30   30   30     Ce   58  --   1.41897178E+02  5.36006101E+01  1.39459501E-01  9.98946693E+00
  31   31   31     Ce   58  --   1.41914524E+02  6.10561203E+01 -1.11626246E+00  9.98370400E+00
  32   32   32     Ce   58  --   1.41406417E+02  5.18186755E+01  1.14965036E-01  9.99811316E+00
------------------------------------------------------------------------------------------------
  Sum                            4.78363892E+03  6.73938972E+02 -8.65009453E-12  2.15999999E+02
```

critic2 took 5.0 s, reading the grids included, with 16 threads (AMD EPYC).

Then they were found with those settings in the hybrid HSE06, with no U.

```
       N       E                     dE             d eps       ncg     rms          rms(c)
DAV:   1    -0.220481783170E+03   -0.22048E+03   -0.40688E+00  3760   0.160E+01    0.567E+00
DAV:   2    -0.220638923584E+03   -0.15714E+00   -0.17923E+00  3200   0.829E+00    0.439E+00
DAV:   3    -0.220653577676E+03   -0.14654E-01   -0.23767E-01  4256   0.202E+00    0.370E+00
DAV:   4    -0.220655559297E+03   -0.19816E-02   -0.40670E-02  3568   0.723E-01    0.283E+00
DAV:   5    -0.220655227292E+03    0.33200E-03   -0.55960E-03  3164   0.288E-01    0.213E+00
DAV:   6    -0.220654797682E+03    0.42961E-03   -0.91683E-04  2328   0.157E-01    0.161E+00
DAV:   7    -0.220654591823E+03    0.20586E-03   -0.64716E-04  2136   0.137E-01    0.121E+00
DAV:   8    -0.220654531420E+03    0.60403E-04   -0.48536E-04  2028   0.120E-01    0.916E-01
DAV:   9    -0.220654546853E+03   -0.15433E-04   -0.43841E-04  1896   0.108E-01    0.693E-01
DAV:  10    -0.220654598117E+03   -0.51264E-04   -0.34065E-04  1792   0.954E-02    0.525E-01
DAV:  11    -0.220654670189E+03   -0.72071E-04   -0.33157E-04  1732   0.841E-02    0.398E-01
DAV:  12    -0.220654745105E+03   -0.74917E-04   -0.21474E-04  1616   0.754E-02    0.303E-01
DAV:  13    -0.220654817450E+03   -0.72345E-04   -0.14277E-04  1596   0.673E-02    0.231E-01
DAV:  14    -0.220654888744E+03   -0.71293E-04   -0.10983E-04  1556   0.597E-02
   1 F= -.22065489E+03 E0= -.22065489E+03  d E =-.246966E-22  mag=    -0.0000
```

```
* Integrated atomic properties
# Integrable properties 1 to 4
# Id   cp   ncp   Name  Z   mult     Volume            Pop             Lap          electrons
  1    1    1      F    9   --   1.18669301E+02  9.86288897E+00  5.65168149E-02  7.86783489E+00
  2    2    2      F    9   --   1.18784277E+02  9.78864215E+00  1.39794240E-01  7.86761141E+00
  3    3    3      Si   14  --   4.27215404E+01  1.11746502E+01  3.11051369E-01  1.46017139E+00
  4    4    4      Si   14  --   3.31126566E+01  1.07264623E+01  1.12236914E-01  1.21385263E+00
  5    5    5      Si   14  --   3.96359034E+01  1.12062963E+01 -3.33856352E-03  1.42501141E+00
  6    6    6      Si   14  --   4.24225743E+01  1.20839898E+01 -1.19351625E-01  1.45784675E+00
  7    7    7      Si   14  --   3.31312267E+01  1.13981076E+01 -3.66895963E-01  1.21338904E+00
  8    8    8      Si   14  --   3.98540228E+01  1.13660858E+01  6.00324924E-02  1.43086165E+00
  9    9    9      S    16  --   1.84616118E+02  1.70008716E+01  1.14837770E+00  7.35727335E+00
  10   10   10     S    16  --   1.82078335E+02  1.66738125E+01 -9.58960929E-02  7.25695669E+00
  11   11   11     S    16  --   1.88333019E+02  1.71471898E+01  2.83767233E-01  7.32199246E+00
  12   12   12     S    16  --   2.22282412E+02  1.75219755E+01 -2.99750252E-01  7.28793151E+00
  13   13   13     S    16  --   1.96028325E+02  1.69873673E+01  4.24566494E-02  7.32650430E+00
  14   14   14     S    16  --   1.95463509E+02  1.74411448E+01 -3.23422939E-01  7.18657877E+00
  15   15   15     S    16  --   2.23183227E+02  1.73787224E+01 -8.98992994E-01  7.20815386E+00
  16   16   16     S    16  --   1.95435414E+02  1.70887569E+01 -1.96066950E-01  7.30666992E+00
  17   17   17     S    16  --   1.82978425E+02  1.77904626E+01  2.60770488E-02  7.31595645E+00
  18   18   18     S    16  --   1.84266736E+02  1.67134203E+01  8.97502935E-03  7.34953265E+00
  19   19   19     S    16  --   1.80648655E+02  1.69214324E+01  1.86765087E-01  7.23292734E+00
  20   20   20     S    16  --   1.92240345E+02  1.76839447E+01  4.85525830E-02  7.30942772E+00
  21   21   21     S    16  --   1.97964530E+02  1.70843866E+01 -2.87679214E-01  7.19121416E+00
  22   22   22     S    16  --   1.95571655E+02  1.70455481E+01 -9.74729465E-02  7.32798862E+00
  23   23   23     S    16  --   2.22070709E+02  1.67989845E+01  2.40870450E-01  7.20501845E+00
  24   24   24     S    16  --   2.21003488E+02  1.73226101E+01  1.65097014E-01  7.28721168E+00
  25   25   25     S    16  --   1.89745890E+02  1.79311440E+01  8.97956132E-01  7.32220072E+00
  26   26   26     S    16  --   1.84639654E+02  1.66687451E+01  9.46009356E-02  7.31823660E+00
  27   27   27     Cu   29  --   1.04488386E+02  2.76460173E+01 -5.63780702E-02  1.04876271E+01
  28   28   28     Cu   29  --   1.06822554E+02  2.73011486E+01  2.95515705E-01  1.05044407E+01
  29   29   29     Ce   58  --   1.41470556E+02  5.57091060E+01 -4.30895577E-01  9.98886273E+00
  30   30   30     Ce   58  --   1.41476411E+02  5.36007949E+01  1.13816100E-01  9.98969109E+00
  31   31   31     Ce   58  --   1.41485098E+02  6.10549473E+01 -1.14002678E+00  9.98247877E+00
  32   32   32     Ce   58  --   1.41013971E+02  5.18191284E+01  8.37084715E-02  9.99854431E+00
------------------------------------------------------------------------------------------------
  Sum                            4.78363892E+03  6.73938785E+02 -5.48552870E-12  2.15999999E+02
```

The error bar is the root of the sum of the squares of the two changes in each element's mean. It covers the settings and the choice between these two functionals, and not the choice of how to divide space.

| Element | First run (e) | Lighter settings (e) | HSE06 (e) | ± |
| --- | --- | --- | --- | --- |
| Ce | +2.006 | +2.009 | +2.010 | 0.004 |
| Si | +2.660 | +2.653 | +2.633 | 0.021 |
| Cu | +0.532 | +0.533 | +0.504 | 0.029 |
| S | -1.295 | -1.294 | -1.284 | 0.010 |
| F | -0.868 | -0.865 | -0.868 | 0.004 |

Hirshfeld's rule divides space otherwise. It shares the density at each point among the atoms in proportion to their free, neutral densities, and usually gives smaller charges. Here it was applied to the smooth valence density of the first run.

```
* Integrated atomic properties
# Integrable properties 1 to 4
# Id   cp   ncp   Name  Z   mult     Volume            Pop             Lap          electrons
  1    1    1      F    9   --   7.81652124E+01  9.10650409E+00 -2.36010987E+00  7.14458349E+00
  2    2    2      F    9   --   7.82296977E+01  9.20445612E+00 -2.35582427E+00  7.14532582E+00
  3    3    3      Si   14  --   1.33937951E+02  1.37429977E+01  1.89364660E+00  3.77572079E+00
  4    4    4      Si   14  --   1.27844241E+02  1.34019813E+01  3.28686053E+00  3.74606110E+00
  5    5    5      Si   14  --   1.25277136E+02  1.35408426E+01  1.78150848E+00  3.79573656E+00
  6    6    6      Si   14  --   1.33166573E+02  1.35172239E+01  1.88947411E+00  3.77834120E+00
  7    7    7      Si   14  --   1.28585560E+02  1.33723803E+01  3.31563639E+00  3.74321430E+00
  8    8    8      Si   14  --   1.25456495E+02  1.35062479E+01  1.76461924E+00  3.79475333E+00
  9    9    9      S    16  --   1.30813436E+02  1.57737221E+01 -1.35333488E+00  6.07634322E+00
  10   10   10     S    16  --   1.31780349E+02  1.57935419E+01 -8.50905077E-01  6.18144338E+00
  11   11   11     S    16  --   1.33818572E+02  1.58878416E+01 -1.38513070E+00  6.17743326E+00
  12   12   12     S    16  --   1.65261241E+02  1.57097726E+01 -9.95756514E-01  6.08810641E+00
  13   13   13     S    16  --   1.38241755E+02  1.56803305E+01 -1.31564299E+00  6.18959363E+00
  14   14   14     S    16  --   1.44606954E+02  1.57619940E+01 -6.99025820E-01  6.19821974E+00
  15   15   15     S    16  --   1.58022746E+02  1.71925817E+01 -7.63459697E-01  6.20436714E+00
  16   16   16     S    16  --   1.38945196E+02  1.61847372E+01 -1.34418887E+00  6.18528007E+00
  17   17   17     S    16  --   1.30596108E+02  1.63342369E+01 -1.37685525E+00  6.18041883E+00
  18   18   18     S    16  --   1.31228450E+02  1.61420192E+01 -1.35542175E+00  6.07108810E+00
  19   19   19     S    16  --   1.32797846E+02  1.56473979E+01 -8.23376476E-01  6.17324955E+00
  20   20   20     S    16  --   1.35873094E+02  1.74247016E+01 -1.39638451E+00  6.18194963E+00
  21   21   21     S    16  --   1.46034788E+02  1.59624145E+01 -7.22786362E-01  6.20170907E+00
  22   22   22     S    16  --   1.38263959E+02  1.60218964E+01 -1.32311880E+00  6.19171489E+00
  23   23   23     S    16  --   1.58311645E+02  1.59185807E+01 -7.45936227E-01  6.20162673E+00
  24   24   24     S    16  --   1.64555448E+02  1.55830975E+01 -9.86370934E-01  6.08824463E+00
  25   25   25     S    16  --   1.35215259E+02  1.59021407E+01 -1.36753791E+00  6.17930625E+00
  26   26   26     S    16  --   1.31063788E+02  1.77587777E+01 -1.41060945E+00  6.18025005E+00
  27   27   27     Cu   29  --   1.32743875E+02  3.42604997E+01 -4.69856405E-01  1.08301744E+01
  28   28   28     Cu   29  --   1.34216099E+02  2.87959149E+01 -5.24408992E-01  1.08277373E+01
  29   29   29     Ce   58  --   2.62446946E+02  5.50782940E+01  2.95627515E+00  1.16152605E+01
  30   30   30     Ce   58  --   2.57798831E+02  5.63183209E+01  3.00154383E+00  1.16176358E+01
  31   31   31     Ce   58  --   2.64008883E+02  6.02907854E+01  2.98380939E+00  1.16075607E+01
  32   32   32     Ce   58  --   2.56330790E+02  5.67188261E+01  3.05266802E+00  1.16275492E+01
------------------------------------------------------------------------------------------------
  Sum                            4.78363892E+03  6.81535060E+02  3.27540661E-10  2.15999999E+02
```

critic2 took 11.0 s, reading the grids included, with 16 threads (AMD EPYC).

| Element | Valence | Mean N | Hirshfeld charge (e) | Bader charge (e) |
| --- | --- | --- | --- | --- |
| Ce | 12 | 11.617 | +0.383 | +2.006 |
| Si | 4 | 3.772 | +0.228 | +2.660 |
| Cu | 11 | 10.829 | +0.171 | +0.532 |
| S | 6 | 6.164 | -0.164 | -1.295 |
| F | 7 | 7.145 | -0.145 | -0.868 |

The nominal charges are oxidation states that were assumed with the composition, and not calculated, so they need not be this structure's. Against them the mean Bader charges are Ce +2.01 for +3 (67%), Si +2.66 for +4 (67%), Cu +0.53 for +1 (53%), S -1.30 for -2 (65%) and F -0.87 for -1 (87%).

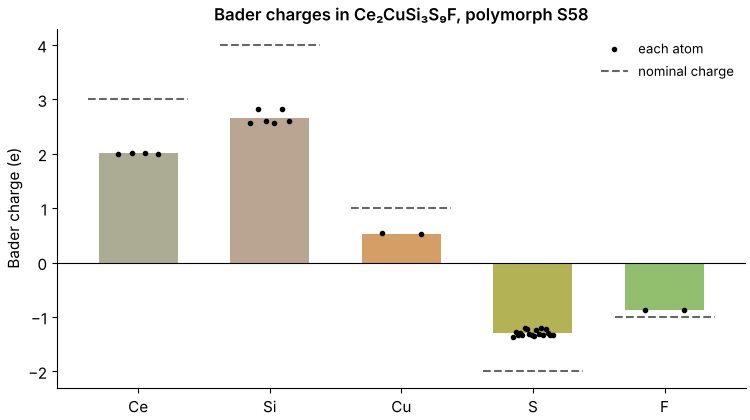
The Bader charge of each atom (dots) and each element's mean (bars), with the assumed nominal charges (dashed).

Neighbours are pairs with no third atom in the sphere that they span, and within 1.2 times either atom's nearest distance, with each distance scaled by the two covalent radii. A contact with under a fifth of the density of the densest one between the same elements is left out, as is one whose line dips twice. Along each pair's straight line the density of all electrons was interpolated, and its least value found. That lies close to the bond critical point of an unbent bond. It is low where closed shells touch, and higher where electrons are shared. Its place divides the distance into two radii.

| Pair | Distance (Å) | In the cell | Least density (e/Å³) | First radius (Å) | Second radius (Å) |
| --- | --- | --- | --- | --- | --- |
| Si5–F2 | 1.596 | 1 | 1.032 | 0.67 | 0.93 |
| Si2–F1 | 1.598 | 1 | 1.025 | 0.67 | 0.93 |
| Si2–S2 | 2.078 | 1 | 0.776 | 0.77 | 1.31 |
| Si5–S14 | 2.082 | 1 | 0.765 | 0.77 | 1.31 |
| Si3–S17 | 2.083 | 1 | 0.760 | 0.77 | 1.31 |
| Si5–S11 | 2.084 | 1 | 0.771 | 0.75 | 1.33 |
| Si2–S5 | 2.087 | 1 | 0.761 | 0.75 | 1.34 |
| Si6–S8 | 2.091 | 1 | 0.754 | 0.75 | 1.34 |
| Si4–S13 | 2.094 | 1 | 0.745 | 0.77 | 1.32 |
| Si1–S6 | 2.099 | 1 | 0.746 | 0.78 | 1.32 |
| Si6–S3 | 2.099 | 1 | 0.737 | 0.76 | 1.34 |
| Si3–S12 | 2.100 | 1 | 0.738 | 0.76 | 1.34 |
| Si1–S7 | 2.106 | 1 | 0.738 | 0.78 | 1.33 |
| Si6–S16 | 2.106 | 1 | 0.735 | 0.76 | 1.35 |
| Si4–S15 | 2.107 | 1 | 0.739 | 0.78 | 1.33 |
| Si3–S4 | 2.108 | 1 | 0.735 | 0.76 | 1.35 |
| Si2–S9 | 2.110 | 1 | 0.721 | 0.76 | 1.35 |
| Si5–S18 | 2.110 | 1 | 0.722 | 0.76 | 1.35 |
| Si1–S4 | 2.130 | 1 | 0.702 | 0.77 | 1.36 |
| Si4–S16 | 2.131 | 1 | 0.701 | 0.77 | 1.36 |
| Si3–S1 | 2.159 | 1 | 0.663 | 0.78 | 1.38 |
| Si6–S10 | 2.164 | 1 | 0.658 | 0.78 | 1.38 |
| Si4–S10 | 2.193 | 1 | 0.625 | 0.79 | 1.40 |
| Si1–S1 | 2.195 | 1 | 0.620 | 0.79 | 1.40 |
| Cu1–S6 | 2.207 | 1 | 0.595 | 1.02 | 1.19 |
| Cu1–S7 | 2.207 | 1 | 0.585 | 1.02 | 1.19 |
| Cu2–S13 | 2.207 | 1 | 0.597 | 1.02 | 1.19 |
| Cu2–S15 | 2.211 | 1 | 0.579 | 1.02 | 1.19 |
| Cu2–S11 | 2.240 | 1 | 0.558 | 1.03 | 1.21 |
| Cu1–S2 | 2.257 | 1 | 0.533 | 1.04 | 1.22 |
| Ce1–S15 | 2.804 | 1 | 0.327 | 1.40 | 1.40 |
| Ce3–S7 | 2.822 | 1 | 0.315 | 1.41 | 1.41 |
| Ce4–S13 | 2.841 | 1 | 0.276 | 1.42 | 1.42 |
| Ce2–S6 | 2.848 | 1 | 0.286 | 1.42 | 1.42 |
| Ce1–S9 | 2.890 | 1 | 0.283 | 1.45 | 1.45 |
| Ce3–S18 | 2.908 | 1 | 0.277 | 1.45 | 1.45 |
| Ce2–S2 | 2.921 | 1 | 0.262 | 1.46 | 1.46 |
| Ce2–S3 | 2.950 | 1 | 0.252 | 1.45 | 1.50 |
| Ce3–S14 | 2.956 | 1 | 0.252 | 1.45 | 1.51 |
| Ce4–S12 | 2.960 | 1 | 0.244 | 1.45 | 1.51 |
| Ce4–S11 | 2.965 | 1 | 0.244 | 1.45 | 1.51 |
| Ce1–S5 | 2.977 | 1 | 0.244 | 1.46 | 1.52 |
| Ce4–S17 | 2.998 | 1 | 0.227 | 1.47 | 1.53 |
| Ce4–S18 | 3.009 | 1 | 0.220 | 1.47 | 1.53 |
| Ce1–S3 | 3.010 | 1 | 0.217 | 1.47 | 1.54 |
| Ce2–S8 | 3.025 | 1 | 0.217 | 1.48 | 1.54 |
| Ce2–S9 | 3.026 | 1 | 0.212 | 1.48 | 1.54 |
| Ce1–S8 | 3.040 | 1 | 0.207 | 1.49 | 1.55 |
| Ce3–S12 | 3.053 | 1 | 0.202 | 1.50 | 1.56 |
| Ce2–S5 | 3.070 | 1 | 0.194 | 1.50 | 1.57 |
| Ce3–S17 | 3.070 | 1 | 0.193 | 1.50 | 1.57 |
| Ce4–S14 | 3.097 | 1 | 0.182 | 1.52 | 1.58 |
| Ce2–S9 | 3.137 | 1 | 0.162 | 1.54 | 1.60 |
| Ce4–S18 | 3.153 | 1 | 0.156 | 1.54 | 1.61 |
| Ce3–S1 | 3.173 | 1 | 0.146 | 1.55 | 1.62 |
| Ce3–S17 | 3.228 | 1 | 0.134 | 1.58 | 1.65 |
| Ce1–S3 | 3.250 | 1 | 0.129 | 1.59 | 1.66 |
| Ce3–S12 | 3.295 | 1 | 0.117 | 1.61 | 1.68 |
| Ce1–S8 | 3.356 | 1 | 0.102 | 1.64 | 1.71 |
| Ce4–S14 | 3.389 | 1 | 0.096 | 1.63 | 1.76 |
| Ce1–S10 | 3.404 | 1 | 0.098 | 1.67 | 1.74 |
| Ce1–S10 | 3.410 | 1 | 0.087 | 1.64 | 1.77 |
| Ce2–S5 | 3.426 | 1 | 0.089 | 1.64 | 1.78 |
| Ce3–Si5 | 3.508 | 1 | 0.116 | 1.68 | 1.82 |
| Ce1–Si2 | 3.510 | 1 | 0.116 | 1.68 | 1.83 |
| Ce4–Cu2 | 3.417 | 1 | 0.111 | 1.67 | 1.74 |

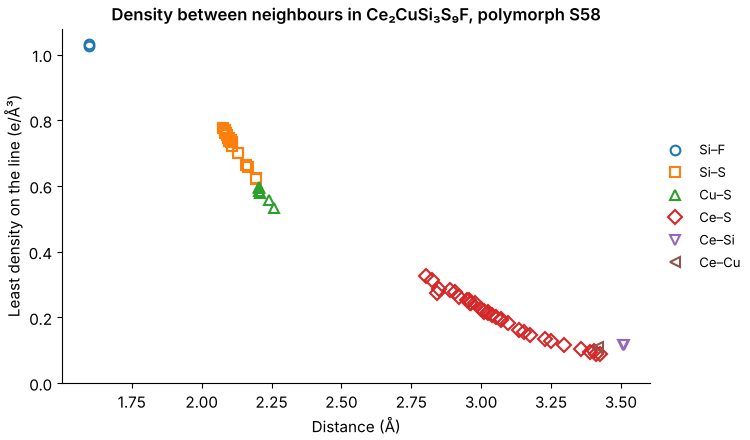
The least electron density on the straight line between each pair of neighbours, against their distance.

This is the density in e/Å³ along the densest contact of each pair of elements, against the share of the way from the first atom to the second.

| Share | Si–F, 1.60 Å | Si–S, 2.08 Å | Cu–S, 2.21 Å | Ce–S, 2.80 Å | Ce–Si, 3.51 Å | Ce–Cu, 3.42 Å |
| --- | --- | --- | --- | --- | --- | --- |
| 0.15 | 36.9 | 16.9 | 31.1 | 21.2 | 7.43 | 8.38 |
| 0.20 | 15.5 | 5.1 | 13.2 | 5.51 | 2.59 | 2.79 |
| 0.25 | 6.2 | 1.76 | 5.16 | 2.56 | 1.32 | 1.45 |
| 0.30 | 2.63 | 0.933 | 2.16 | 1.52 | 0.631 | 0.711 |
| 0.35 | 1.39 | 0.781 | 1.08 | 0.89 | 0.298 | 0.339 |
| 0.40 | 1.05 | 0.792 | 0.707 | 0.533 | 0.162 | 0.177 |
| 0.45 | 1.07 | 0.848 | 0.602 | 0.368 | 0.12 | 0.121 |
| 0.50 | 1.27 | 0.929 | 0.625 | 0.327 | 0.118 | 0.111 |
| 0.55 | 1.62 | 1.04 | 0.731 | 0.369 | 0.138 | 0.124 |
| 0.60 | 2.17 | 1.16 | 0.891 | 0.484 | 0.172 | 0.155 |
| 0.65 | 2.99 | 1.3 | 1.09 | 0.673 | 0.221 | 0.212 |
| 0.70 | 4.23 | 1.44 | 1.29 | 0.933 | 0.283 | 0.331 |
| 0.75 | 6.03 | 1.78 | 1.56 | 1.23 | 0.355 | 0.664 |
| 0.80 | 8.42 | 3.73 | 2.84 | 1.56 | 0.48 | 1.86 |
| 0.85 | 11.5 | 14.4 | 10.9 | 3.49 | 1.47 | 7.16 |

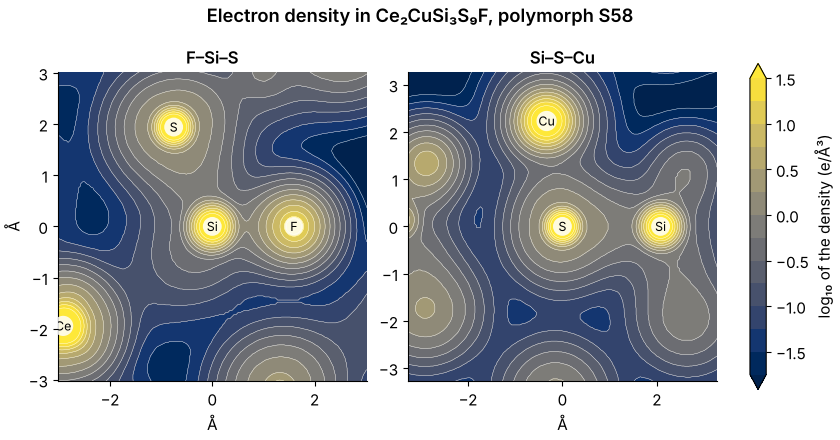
The density of all electrons in planes through F–Si–S and Si–S–Cu, with contours a quarter of a decade apart. Atoms within 0.35 Å of a plane are labelled.

The electron localisation function, ELF, is near 1 where electrons pair, 0.5 in a uniform gas, and near 0 between closed shells. It was found from the smooth valence orbitals, as the mean of the two spins', on a grid of 36×40×120 points, so it is only qualitative near a nucleus, and means nothing inside the cores. These are its values along the same lines.

| Share | Si–F | Si–S | Cu–S | Ce–S | Ce–Si | Ce–Cu |
| --- | --- | --- | --- | --- | --- | --- |
| 0.25 | 0.25 | 0.69 | 0.10 | 0.87 | 0.82 | 0.82 |
| 0.30 | 0.42 | 0.83 | 0.16 | 0.85 | 0.62 | 0.65 |
| 0.35 | 0.58 | 0.88 | 0.17 | 0.71 | 0.27 | 0.34 |
| 0.40 | 0.68 | 0.90 | 0.18 | 0.45 | 0.08 | 0.11 |
| 0.45 | 0.75 | 0.91 | 0.28 | 0.25 | 0.06 | 0.06 |
| 0.50 | 0.79 | 0.90 | 0.51 | 0.27 | 0.08 | 0.09 |
| 0.55 | 0.81 | 0.89 | 0.74 | 0.52 | 0.14 | 0.15 |
| 0.60 | 0.82 | 0.88 | 0.84 | 0.77 | 0.22 | 0.21 |
| 0.65 | 0.82 | 0.84 | 0.86 | 0.87 | 0.31 | 0.22 |
| 0.70 | 0.79 | 0.78 | 0.85 | 0.90 | 0.38 | 0.19 |
| 0.75 | 0.74 | 0.64 | 0.78 | 0.89 | 0.40 | 0.20 |

| Pair | Mean ELF where the density is least |
| --- | --- |
| Si–F | 0.71 |
| Si–S | 0.88 |
| Cu–S | 0.31 |
| Ce–S | 0.17 |
| Ce–Si | 0.07 |
| Ce–Cu | 0.08 |

Only the outer shell of Si counts in this ELF, which raises it beside that element even where a bond is ionic. A high value there doesn't show covalent bonding.

Its maxima above 0.6 that lie over 0.45 Å from every nucleus mark bonding pairs, lone pairs, or the closed outer shell of an anion or a cation. One this close to a heavy atom can lie inside its core. In a void with almost no density the function is unreliable. Those over 0.5 Å beyond the nearest atom's covalent radius aren't listed. This is the highest beside each site.

| Nearest site | ELF | Fractional position | Distance (Å) | Next nearest | Its distance (Å) |
| --- | --- | --- | --- | --- | --- |
| S4 | 0.94 | 0.667 0.475 0.633 | 0.86 | Si3 | 2.56 |
| S16 | 0.94 | 0.278 0.675 0.133 | 0.85 | Si6 | 2.49 |
| S10 | 0.93 | 0.750 0.725 0.008 | 0.82 | Si6 | 2.54 |
| S1 | 0.93 | 0.194 0.450 0.517 | 0.87 | Ce3 | 2.39 |
| S6 | 0.93 | 0.000 0.600 0.708 | 0.83 | Si1 | 2.55 |
| S13 | 0.93 | 0.944 0.550 0.208 | 0.87 | Si4 | 2.54 |
| S11 | 0.92 | 0.750 0.200 0.300 | 0.88 | Si5 | 2.60 |
| S5 | 0.92 | 0.889 0.425 0.825 | 0.87 | Ce2 | 2.58 |
| S8 | 0.92 | 0.389 0.925 0.975 | 0.84 | Ce1 | 2.56 |
| S18 | 0.92 | 0.028 0.800 0.342 | 0.89 | Ce4 | 2.27 |
| S14 | 0.92 | 0.056 0.450 0.333 | 0.89 | Ce4 | 2.50 |
| S9 | 0.92 | 0.917 0.775 0.842 | 0.87 | Ce2 | 2.27 |
| S12 | 0.92 | 0.556 0.300 0.467 | 0.86 | Ce3 | 2.46 |
| S3 | 0.92 | 0.417 0.275 0.958 | 0.92 | Ce1 | 2.33 |
| S17 | 0.92 | 0.556 0.950 0.475 | 0.85 | Ce3 | 2.44 |
| S2 | 0.92 | 0.222 0.125 0.825 | 0.91 | Si2 | 2.51 |
| Ce1 | 0.91 | 0.778 0.225 0.975 | 0.80 | S15 | 2.56 |
| S7 | 0.91 | 0.306 0.075 0.567 | 0.86 | Ce3 | 2.24 |
| S15 | 0.91 | 0.861 0.125 0.075 | 0.89 | Ce1 | 2.30 |
| Ce3 | 0.91 | 0.167 0.000 0.475 | 0.83 | S7 | 2.54 |
| Si2 | 0.91 | 0.722 0.200 0.808 | 0.93 | S5 | 1.18 |
| Si5 | 0.91 | 0.472 0.100 0.283 | 1.00 | S11 | 1.10 |
| Ce2 | 0.90 | 0.278 0.525 0.817 | 0.74 | S6 | 2.45 |
| Ce4 | 0.90 | 0.806 0.625 0.333 | 0.80 | S18 | 2.54 |
| Si4 | 0.90 | 0.500 0.500 0.108 | 0.93 | S16 | 1.21 |
| Si3 | 0.90 | 0.694 0.600 0.558 | 0.95 | S4 | 1.18 |
| Si1 | 0.90 | 0.222 0.650 0.650 | 0.89 | S6 | 1.21 |
| Si6 | 0.90 | 0.250 0.575 0.058 | 0.94 | S16 | 1.19 |
| F1 | 0.86 | 0.750 0.000 0.700 | 0.56 | Si2 | 1.95 |
| F2 | 0.86 | 0.194 0.175 0.200 | 0.54 | Si5 | 1.92 |

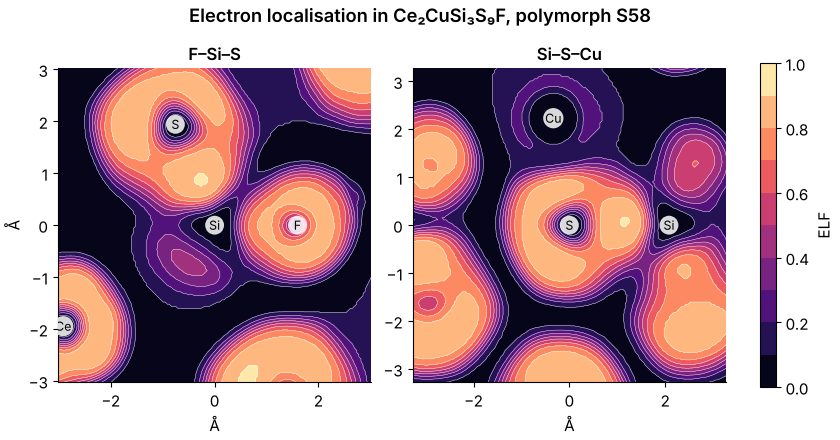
The electron localisation function of the valence electrons in planes through F–Si–S and Si–S–Cu. Atoms within 0.35 Å of a plane are labelled, and values inside their cores mean nothing. Any specks or ragged edges where the density is low are numerical noise.

VASP averages an electron's electrostatic energy in the smooth density over a small sphere round each nucleus. Between atoms of one element, a lower energy tends to bind the core electrons more tightly. It isn't a core level, which also feels exchange and correlation, and the true shape of the atom's own shells inside its sphere. So calculated core levels can split by more or less. These are VASP's values in eV, with the atoms in order of atomic number.

```
 average (electrostatic) potential at core
       1-119.0343       2-119.0037       3 -88.6890       4 -88.5256       5 -88.6394
       6 -88.6908       7 -88.4995       8 -88.6648       9-140.3186      10-139.3620
      11-139.6348      12-139.8337      13-139.3997      14-139.4513      15-139.5053
      16-139.4633      17-139.5444      18-140.3270      19-139.3693      20-139.5396
      21-139.4243      22-139.3297      23-139.5243      24-139.8194      25-139.5348
      26-139.5234      27 -58.8607      28 -59.0084      29 -88.6478      30 -88.5052
      31 -88.6661      32 -88.4492
```

| Site | Energy at the core (eV) | Below the element's mean (eV) | Madelung potential of the Bader charges (V) | Of the nominal charges (V) |
| --- | --- | --- | --- | --- |
| Ce1 | -88.648 | +0.08 | -14.88 | -22.51 |
| Ce2 | -88.505 | -0.06 | -15.99 | -24.54 |
| Ce3 | -88.666 | +0.10 | -15.14 | -22.86 |
| Ce4 | -88.449 | -0.12 | -15.96 | -24.58 |
| Si1 | -88.689 | +0.07 | -22.63 | -35.04 |
| Si2 | -88.526 | -0.09 | -27.10 | -38.66 |
| Si3 | -88.639 | +0.02 | -22.76 | -34.46 |
| Si4 | -88.691 | +0.07 | -22.68 | -35.06 |
| Si5 | -88.499 | -0.12 | -27.16 | -38.84 |
| Si6 | -88.665 | +0.05 | -22.64 | -34.34 |
| Cu1 | -58.861 | -0.07 | -9.04 | -14.92 |
| Cu2 | -59.008 | +0.07 | -8.58 | -14.46 |
| S1 | -140.319 | +0.71 | +16.72 | +25.31 |
| S2 | -139.362 | -0.24 | +12.64 | +19.19 |
| S3 | -139.635 | +0.03 | +14.20 | +21.40 |
| S4 | -139.834 | +0.23 | +15.16 | +23.85 |
| S5 | -139.400 | -0.21 | +12.75 | +18.40 |
| S6 | -139.451 | -0.15 | +11.13 | +18.53 |
| S7 | -139.505 | -0.10 | +12.72 | +21.05 |
| S8 | -139.463 | -0.14 | +13.15 | +20.04 |
| S9 | -139.544 | -0.06 | +13.06 | +18.91 |
| S10 | -140.327 | +0.72 | +16.63 | +25.29 |
| S11 | -139.369 | -0.24 | +12.32 | +18.91 |
| S12 | -139.540 | -0.07 | +13.16 | +19.94 |
| S13 | -139.424 | -0.18 | +11.19 | +18.63 |
| S14 | -139.330 | -0.28 | +12.63 | +18.06 |
| S15 | -139.524 | -0.08 | +12.66 | +21.06 |
| S16 | -139.819 | +0.21 | +15.20 | +23.94 |
| S17 | -139.535 | -0.07 | +14.13 | +21.25 |
| S18 | -139.523 | -0.08 | +13.12 | +18.99 |
| F1 | -119.034 | +0.02 | +12.01 | +15.53 |
| F2 | -119.004 | -0.02 | +11.97 | +15.43 |

The Madelung potentials are Ewald sums over point charges at the other nuclei. A higher one binds electrons more tightly, but it leaves out the atom's own charge and the shapes of its neighbours, so it need not follow small shifts. Their energy, E = ½ Σ qV, is -13.39 eV per atom with the Bader charges and -30.54 with the nominal ones.

## Thermal expansion and heat capacity of polymorph S58

The phonons here are calculated in the learned interatomic potential that was used for the structure search.

A harmonic crystal doesn't expand. A real one does because its frequencies change with strain, so that straining it can lower the phonons' free energy at the cost of some elastic energy. Two routes are taken. The first expands to first order about the static structure, which gives every direction. The second finds the least of the free energy over several volumes, which also gives the bulk modulus against temperature, but it keeps the static shape of the cell at each volume. Neither includes the change of frequency that the phonons' own amplitudes bring.

### Polymorph S58

The structure (P1, 32 atoms) was taken from DFT and relaxed again in the learned potential, since phonons need a structure at rest in the forces that are used. Its volume went from 22.152 to 21.827 Å³ per atom, a change of −1.5%, and the furthest that an atom moved within the cell was 0.083 Å. The conventional cell is then a = 5.497, b = 6.373 and c = 19.944 Å, with α = 88.8°, β = 89.9° and γ = 89.5°.

The force constants come from moving each of the 32 atoms of the primitive cell by ±0.02 Å along three axes, in a supercell of 1856 atoms whose shortest repeat is 36.1 Å. On a mesh of 12×12×4 wave vectors, which avoids Γ, the frequencies reach 26.69 THz and average 7.88 THz. The lowest is 0.23 THz, so none is imaginary.

The mesh's modes are spread as follows, per atom of the crystal. Each mode is divided among the elements by their shares of its kinetic energy.

| Frequency (THz) | All | F | Si | S | Cu | Ce |
| --- | --- | --- | --- | --- | --- | --- |
| 0.00 to 0.89 | 0.0251 | 0.0007 | 0.0024 | 0.0101 | 0.0026 | 0.0093 |
| 0.89 to 1.78 | 0.2389 | 0.0061 | 0.0136 | 0.0893 | 0.0221 | 0.1079 |
| 1.78 to 2.67 | 0.3234 | 0.0094 | 0.0163 | 0.0975 | 0.0764 | 0.1238 |
| 2.67 to 3.56 | 0.2194 | 0.0315 | 0.0204 | 0.0975 | 0.0263 | 0.0437 |
| 3.56 to 4.45 | 0.2191 | 0.0196 | 0.0248 | 0.1250 | 0.0176 | 0.0320 |
| 4.45 to 5.34 | 0.2021 | 0.0116 | 0.0266 | 0.1323 | 0.0041 | 0.0276 |
| 5.34 to 6.23 | 0.2351 | 0.0089 | 0.0262 | 0.1785 | 0.0085 | 0.0131 |
| 6.23 to 7.12 | 0.2259 | 0.0136 | 0.0304 | 0.1681 | 0.0053 | 0.0085 |
| 7.12 to 8.01 | 0.1953 | 0.0123 | 0.0277 | 0.1473 | 0.0036 | 0.0045 |
| 8.01 to 8.90 | 0.2188 | 0.0229 | 0.0284 | 0.1537 | 0.0117 | 0.0020 |
| 8.90 to 9.79 | 0.0844 | 0.0089 | 0.0077 | 0.0628 | 0.0045 | 0.0006 |
| 9.79 to 10.68 | 0.0625 | 0.0002 | 0.0013 | 0.0554 | 0.0042 | 0.0013 |
| 10.68 to 11.57 | 0.0291 | 0.0000 | 0.0021 | 0.0267 | 0.0002 | 0.0001 |
| 11.57 to 12.45 | 0.0365 | 0.0000 | 0.0027 | 0.0335 | 0.0002 | 0.0001 |
| 12.45 to 13.34 | 0.0595 | 0.0000 | 0.0013 | 0.0580 | 0.0001 | 0.0000 |
| 13.34 to 14.23 | 0.0788 | 0.0069 | 0.0139 | 0.0579 | 0.0000 | 0.0000 |
| 14.23 to 15.12 | 0.0462 | 0.0001 | 0.0217 | 0.0244 | 0.0000 | 0.0001 |
| 15.12 to 16.01 | 0.0625 | 0.0000 | 0.0349 | 0.0275 | 0.0000 | 0.0000 |
| 16.01 to 16.90 | 0.1261 | 0.0002 | 0.0764 | 0.0493 | 0.0000 | 0.0001 |
| 16.90 to 17.79 | 0.1487 | 0.0002 | 0.0907 | 0.0575 | 0.0000 | 0.0002 |
| 17.79 to 18.68 | 0.1003 | 0.0002 | 0.0649 | 0.0350 | 0.0000 | 0.0001 |
| 25.80 to 26.69 | 0.0625 | 0.0341 | 0.0281 | 0.0003 | 0.0000 | 0.0000 |

#### Heat capacity and entropy

With x = hν/kT, a mode adds k·x²eˣ/(eˣ − 1)² to the heat capacity, k[x/(eˣ − 1) − ln(1 − e⁻ˣ)] to the entropy, and hν/2 + kT ln(1 − e⁻ˣ) to the free energy. These are averaged over the mesh, and given per atom. The mean square frequency is 95.20 THz², which corresponds to a Debye temperature of (h/k)·√(5⟨ν²⟩/3) = 605 K.

| T (K) | Free energy (meV) | Energy (meV) | Entropy (k) | Cv (k) | Cv (J/(g K)) |
| --- | --- | --- | --- | --- | --- |
| 0 | 48.85 | 48.85 | 0.0000 | 0.0000 | 0.0000 |
| 30 | 48.72 | 49.18 | 0.1799 | 0.3700 | 0.0669 |
| 40 | 48.51 | 49.58 | 0.3121 | 0.5570 | 0.1007 |
| 50 | 48.17 | 50.14 | 0.4558 | 0.7353 | 0.1330 |
| 75 | 46.79 | 52.16 | 0.8314 | 1.1317 | 0.2047 |
| 100 | 44.60 | 54.96 | 1.2024 | 1.4502 | 0.2623 |
| 125 | 41.62 | 58.36 | 1.5542 | 1.7026 | 0.3079 |
| 150 | 37.92 | 62.26 | 1.8832 | 1.9052 | 0.3446 |
| 200 | 28.50 | 71.15 | 2.4751 | 2.2041 | 0.3986 |
| 250 | 16.70 | 81.11 | 2.9900 | 2.4055 | 0.4350 |
| 300 | 2.82 | 91.79 | 3.4416 | 2.5443 | 0.4601 |
| 350 | −12.88 | 102.98 | 3.8415 | 2.6422 | 0.4778 |
| 400 | −30.22 | 114.52 | 4.1992 | 2.7130 | 0.4907 |
| 450 | −49.02 | 126.33 | 4.5219 | 2.7654 | 0.5001 |
| 500 | −69.15 | 138.34 | 4.8155 | 2.8052 | 0.5073 |
| 600 | −112.93 | 162.76 | 5.3322 | 2.8600 | 0.5172 |
| 700 | −160.84 | 187.57 | 5.7758 | 2.8949 | 0.5236 |
| 800 | −212.31 | 212.63 | 6.1640 | 2.9184 | 0.5278 |
| 900 | −266.95 | 237.85 | 6.5088 | 2.9349 | 0.5308 |
| 1000 | −324.39 | 263.19 | 6.8187 | 2.9469 | 0.5330 |

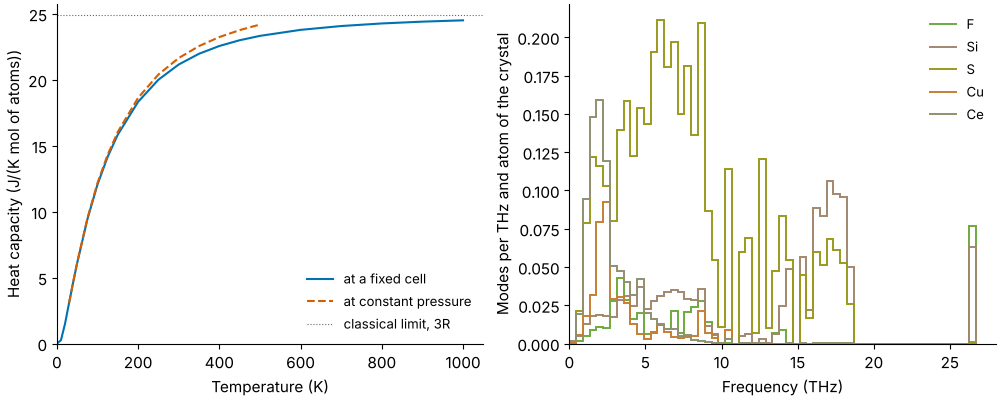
The lattice's heat capacity in S58 (left), and the density of the phonons from which it comes, divided among the elements by their shares of each mode's kinetic energy (right). The curve at constant pressure ends before the strain from warming passes 1.7% in the mean or 3% in one direction.

#### Stiffness

The cell was strained by ±0.6% in each of the six Voigt directions, with shears as engineering strains, and its atoms were relaxed each time. x, y and z are the Cartesian axes in which the conventional cell's unit vectors are a = (1.000, 0.000, 0.000), b = (0.009, 1.000, −0.001), c = (0.003, 0.022, 1.000). Stresses are in GPa, and positive in tension.

| Strain | xx | yy | zz | yz | xz | xy | Energy (meV/atom) | Largest shift (Å) |
| --- | --- | --- | --- | --- | --- | --- | --- | --- |
| +xx | 0.466 | 0.073 | 0.192 | 0.005 | 0.004 | −0.022 | 0.193 | 0.022 |
| −xx | −0.511 | −0.087 | −0.200 | −0.007 | −0.005 | 0.020 | 0.206 | 0.021 |
| +yy | 0.078 | 0.565 | 0.120 | −0.039 | −0.001 | −0.010 | 0.231 | 0.031 |
| −yy | −0.082 | −0.579 | −0.116 | 0.032 | 0.003 | 0.008 | 0.240 | 0.032 |
| +zz | 0.191 | 0.117 | 0.400 | −0.026 | 0.001 | −0.012 | 0.168 | 0.027 |
| −zz | −0.202 | −0.120 | −0.408 | 0.025 | 0.001 | 0.014 | 0.170 | 0.026 |
| +yz | 0.002 | −0.038 | −0.027 | 0.047 | −0.009 | 0.004 | 0.021 | 0.030 |
| −yz | −0.005 | 0.026 | 0.024 | −0.043 | 0.010 | −0.007 | 0.021 | 0.033 |
| +xz | 0.004 | −0.002 | −0.002 | −0.011 | 0.093 | −0.001 | 0.042 | 0.025 |
| −xz | −0.005 | 0.001 | −0.002 | 0.009 | −0.094 | 0.001 | 0.042 | 0.024 |
| +xy | −0.025 | −0.011 | −0.013 | 0.006 | −0.001 | 0.060 | 0.029 | 0.015 |
| −xy | 0.017 | 0.008 | 0.013 | −0.007 | 0.001 | −0.061 | 0.029 | 0.015 |

Each column of the stiffness is the difference between two such stresses over 0.012. So C₁₁ = (0.466 − (−0.511))/0.012 = 81.4 GPa. Making the matrix symmetric and giving it the relaxed structure's symmetry changes no entry by more than 0.3 GPa.

| C (GPa) | xx | yy | zz | yz | xz | xy |
| --- | --- | --- | --- | --- | --- | --- |
| xx | 81.4 | 13.4 | 32.7 | 0.8 | 0.8 | −3.5 |
| yy | 13.4 | 95.3 | 19.7 | −5.6 | −0.3 | −1.6 |
| zz | 32.7 | 19.7 | 67.4 | −4.2 | 0.0 | −2.2 |
| yz | 0.8 | −5.6 | −4.2 | 7.5 | −1.6 | 1.0 |
| xz | 0.8 | −0.3 | 0.0 | −1.6 | 15.6 | −0.1 |
| xy | −3.5 | −1.6 | −2.2 | 1.0 | −0.1 | 10.1 |

Its least eigenvalue is 6.3 GPa, so it resists every strain. Its inverse is the compliance S, and one over the sum of S's upper left nine entries is the static bulk modulus under even pressure, 39.9 GPa.

#### Grüneisen parameters

The force constants were calculated again in each of the twelve strained cells. A mode with eigenvector e and angular frequency ω then has γᵢ = −⟨e|∂D/∂εᵢ|e⟩/(2ω²) = −∂ln ω/∂εᵢ, where D is the dynamical matrix, and its volume parameter is the mean of γ along x, y and z. The optical modes at Γ are these. Modes within 0.005 THz share their mean. No separate long-range electric term is added to the phonons, so the splitting of longitudinal from transverse optical modes is missing at Γ and rough near it.

| Mode | THz | Mostly | γ xx | γ yy | γ zz | γ volume |
| --- | --- | --- | --- | --- | --- | --- |
| 4 | 0.55 | Ce 47% | 8.39 | 15.43 | −1.06 | 7.59 |
| 5 | 0.78 | Ce 48% | 1.11 | −1.39 | 3.27 | 1.00 |
| 6 | 0.89 | S 42% | −0.64 | −4.49 | 1.72 | −1.14 |
| 7 | 1.22 | S 39% | 2.88 | −7.06 | −0.99 | −1.73 |
| 8 | 1.46 | Ce 48% | 1.40 | −0.37 | −0.88 | 0.05 |
| 9 | 1.56 | Ce 71% | 1.78 | −1.23 | −1.19 | −0.21 |
| 10 | 1.67 | Ce 45% | 4.66 | −2.42 | 0.18 | 0.81 |
| 11 | 1.69 | S 39% | 0.68 | −3.09 | 1.29 | −0.37 |
| 12 | 1.77 | Ce 37% | 2.95 | 0.24 | 0.99 | 1.39 |
| 13 | 1.85 | S 39% | 1.81 | −0.27 | −0.32 | 0.41 |
| 14 | 1.94 | S 56% | 0.70 | −2.31 | 0.05 | −0.52 |
| 15 | 1.99 | S 63% | 0.73 | −3.08 | −0.99 | −1.12 |
| 16 | 2.18 | S 48% | 0.85 | 0.25 | −0.02 | 0.36 |
| 17 | 2.33 | Ce 34% | 1.94 | 0.36 | 0.34 | 0.88 |
| 18 | 2.35 | Ce 38% | 0.73 | 0.44 | 0.63 | 0.60 |
| 19 | 2.43 | Cu 39% | 2.41 | −1.04 | 0.84 | 0.73 |
| 20 | 2.49 | S 33% | 0.43 | 0.74 | 1.26 | 0.81 |
| 21 | 2.73 | Ce 45% | 0.98 | −0.99 | −0.21 | −0.07 |
| 22 | 2.78 | Ce 56% | 0.57 | −1.82 | 0.10 | −0.39 |
| 23 | 2.98 | S 34% | 1.62 | 1.03 | 0.98 | 1.21 |
| 24 | 3.11 | S 33% | 9.46 | −0.15 | 6.68 | 5.33 |
| 25 | 3.16 | S 33% | 3.47 | 0.09 | 1.74 | 1.76 |
| 26 | 3.29 | Ce 37% | 0.81 | 1.17 | 0.90 | 0.96 |
| 27 | 3.48 | S 59% | 0.69 | 1.36 | 1.17 | 1.07 |
| 28 | 3.55 | S 54% | 0.81 | 0.99 | 0.88 | 0.89 |
| 29 | 3.72 | S 63% | 0.62 | 0.32 | 0.62 | 0.52 |
| 30 | 3.88 | S 76% | 0.33 | 0.04 | 0.70 | 0.35 |
| 31 | 3.97 | S 65% | 1.08 | −0.65 | 0.33 | 0.25 |
| 32 | 4.16 | S 72% | 0.91 | 0.33 | 1.59 | 0.94 |
| 33 | 4.29 | S 71% | 0.57 | 0.51 | 1.47 | 0.85 |
| 34 | 4.41 | S 72% | 0.62 | 1.04 | 1.44 | 1.03 |
| 35 | 4.48 | S 57% | 0.95 | 0.79 | 1.73 | 1.16 |
| 36 | 4.55 | S 71% | 0.62 | −1.90 | 0.18 | −0.36 |
| 37 | 4.75 | S 47% | 1.01 | −0.18 | 1.36 | 0.73 |
| 38 | 4.85 | S 55% | 1.25 | −0.19 | 1.13 | 0.73 |
| 39 | 5.01 | S 73% | 0.69 | 0.71 | 1.85 | 1.09 |
| 40 | 5.04 | S 79% | 0.39 | 0.13 | 1.38 | 0.63 |
| 41 | 5.20 | S 82% | 0.81 | 0.89 | 1.93 | 1.21 |
| 42 | 5.27 | S 78% | 0.88 | 0.37 | 1.74 | 1.00 |
| 43 | 5.48 | S 79% | 1.54 | 0.29 | 1.56 | 1.13 |
| 44 | 5.68 | S 84% | 1.44 | −0.32 | 1.21 | 0.78 |
| 45 | 5.83 | S 77% | 1.01 | −0.06 | 1.34 | 0.76 |
| 46 | 5.93 | S 72% | 1.22 | 0.11 | 1.24 | 0.86 |
| 47 | 6.04 | S 72% | 1.05 | 0.03 | 0.96 | 0.68 |
| 48 | 6.18 | S 72% | 0.83 | −0.34 | 0.78 | 0.42 |
| 49 | 6.24 | S 64% | 1.26 | 0.15 | 1.12 | 0.84 |
| 50 | 6.52 | S 78% | 1.42 | −0.27 | 0.85 | 0.67 |
| 51 | 6.71 | S 64% | 1.26 | 0.25 | 1.15 | 0.89 |
| 52 | 6.75 | S 70% | 1.82 | −0.27 | 0.86 | 0.80 |
| 53 | 6.81 | S 65% | 0.81 | −0.65 | 0.39 | 0.18 |
| 54 | 6.92 | S 76% | 1.28 | −0.77 | 0.60 | 0.37 |
| 55 | 7.45 | S 70% | 0.64 | 0.58 | 1.43 | 0.88 |
| 56 | 7.54 | S 68% | 0.60 | 0.44 | 1.22 | 0.75 |
| 57 | 7.65 | S 67% | 0.14 | 0.10 | 0.79 | 0.34 |
| 58 | 7.72 | S 78% | −0.13 | 0.89 | 0.44 | 0.40 |
| 59 | 7.83 | S 77% | −0.18 | 0.80 | 0.45 | 0.35 |
| 60 | 7.99 | S 78% | 0.10 | 0.78 | 0.49 | 0.46 |
| 61 | 8.16 | S 65% | 0.14 | 0.22 | 0.38 | 0.24 |
| 62 | 8.24 | S 68% | 0.06 | 0.60 | 0.32 | 0.33 |
| 63 | 8.43 | S 79% | 0.29 | 1.02 | 0.89 | 0.73 |
| 64 | 8.67 | S 77% | 0.37 | 0.59 | 0.84 | 0.60 |
| 65 | 8.72 | S 67% | 0.27 | 0.29 | 0.61 | 0.39 |
| 66 | 8.78 | S 72% | 0.43 | 0.11 | 0.66 | 0.40 |
| 67 | 8.89 | S 73% | 0.31 | 0.43 | 0.77 | 0.50 |
| 68 | 9.03 | S 72% | 0.43 | 0.36 | 0.64 | 0.48 |
| 69 | 9.21 | S 73% | 0.03 | 0.42 | 0.63 | 0.36 |
| 70 | 9.43 | S 76% | 0.04 | 0.34 | 0.70 | 0.36 |
| 71 | 10.42 | S 86% | 0.30 | 1.03 | 1.04 | 0.79 |
| 72 | 10.52 | S 86% | 0.30 | 1.01 | 1.28 | 0.86 |
| 73 | 11.31 | S 92% | 0.69 | 0.18 | 0.57 | 0.48 |
| 74 | 11.38 | S 92% | 0.58 | −0.05 | 0.45 | 0.33 |
| 75 | 12.93 | S 99% | 0.47 | 0.65 | 0.26 | 0.46 |
| 76 | 12.94 | S 99% | 0.47 | 0.66 | 0.25 | 0.46 |
| 77 | 13.99 | S 75% | 0.38 | 0.80 | 0.25 | 0.48 |
| 78 | 14.04 | S 71% | 0.39 | 0.71 | 0.29 | 0.46 |
| 79 | 14.11 | S 67% | 0.43 | 0.50 | 0.43 | 0.45 |
| 80 | 14.21 | S 55% | 0.54 | −0.04 | 0.64 | 0.38 |
| 81 | 15.29 | Si 55% | 0.78 | 0.27 | 0.55 | 0.53 |
| 82 | 15.30 | Si 55% | 0.73 | 0.40 | 0.61 | 0.58 |
| 83 | 16.22 | Si 58% | 0.60 | 0.52 | 0.45 | 0.52 |
| 84 | 16.30 | Si 63% | −0.01 | 1.08 | 0.23 | 0.44 |
| 85 | 16.36 | Si 63% | 0.01 | 1.08 | 0.21 | 0.43 |
| 86 | 16.52 | Si 58% | 0.69 | 0.41 | 0.39 | 0.50 |
| 87 | 16.68 | Si 63% | 0.09 | 0.94 | 0.31 | 0.45 |
| 88 | 16.76 | Si 63% | 0.14 | 0.74 | 0.31 | 0.39 |
| 89 | 17.23 | Si 62% | 0.38 | 0.58 | 0.43 | 0.46 |
| 90 | 17.36 | Si 60% | 0.35 | 0.59 | 0.34 | 0.42 |
| 91 | 17.54 | Si 60% | 0.40 | 0.39 | 0.07 | 0.29 |
| 92 | 17.65 | Si 60% | 0.45 | 0.21 | 0.06 | 0.24 |
| 93 | 18.21 | Si 64% | 0.48 | 0.66 | 0.16 | 0.43 |
| 94 | 18.55 | Si 65% | 0.42 | 0.64 | 0.19 | 0.42 |
| 95 | 26.52 | F 55% | 0.04 | 0.13 | 0.14 | 0.10 |
| 96 | 26.69 | F 54% | 0.01 | 0.08 | 0.13 | 0.08 |

Over the whole mesh, with the branches numbered by frequency at each wave vector:

| Branch | Range (THz) | Mean γ | Its standard deviation | Heat capacity at 300 K (k) | Mostly |
| --- | --- | --- | --- | --- | --- |
| 1 | 0.23 to 1.10 | 1.37 | 2.62 | 0.998 | Ce 41% |
| 2 | 0.33 to 1.25 | 0.82 | 1.47 | 0.998 | Ce 45% |
| 3 | 0.45 to 1.38 | 0.85 | 0.84 | 0.997 | Ce 46% |
| 4 | 0.59 to 1.53 | 0.79 | 0.97 | 0.996 | Ce 46% |
| 5 | 0.82 to 1.65 | 0.94 | 0.74 | 0.996 | Ce 48% |
| 6 | 0.94 to 1.71 | 0.33 | 0.92 | 0.995 | Ce 45% |
| 7 | 1.20 to 1.80 | 0.67 | 0.81 | 0.994 | Ce 44% |
| 8 | 1.33 to 1.94 | 0.52 | 0.76 | 0.994 | Ce 43% |
| 9 | 1.53 to 2.08 | 1.16 | 0.73 | 0.993 | Ce 45% |
| 10 | 1.61 to 2.11 | 1.24 | 0.65 | 0.993 | Ce 42% |
| 11 | 1.68 to 2.17 | 1.43 | 0.80 | 0.992 | Ce 43% |
| 12 | 1.72 to 2.24 | 1.54 | 0.99 | 0.991 | Ce 45% |
| 13 | 1.84 to 2.29 | 1.16 | 0.72 | 0.991 | Ce 41% |
| 14 | 1.92 to 2.34 | 1.17 | 0.88 | 0.990 | Ce 42% |
| 15 | 2.00 to 2.45 | 0.88 | 0.73 | 0.989 | Cu 34% |
| 16 | 2.10 to 2.50 | 0.76 | 0.67 | 0.988 | Cu 33% |
| 17 | 2.26 to 2.59 | 0.75 | 0.47 | 0.987 | Ce 34% |
| 18 | 2.30 to 2.64 | 0.77 | 0.36 | 0.987 | Ce 34% |
| 19 | 2.42 to 3.00 | 0.63 | 0.27 | 0.985 | S 40% |
| 20 | 2.51 to 3.08 | 0.76 | 0.27 | 0.984 | S 40% |
| 21 | 2.73 to 3.27 | 1.19 | 1.03 | 0.981 | S 39% |
| 22 | 2.79 to 3.34 | 0.91 | 0.47 | 0.980 | S 37% |
| 23 | 2.99 to 3.40 | 0.94 | 0.34 | 0.978 | S 50% |
| 24 | 3.12 to 3.43 | 1.13 | 0.65 | 0.977 | S 49% |
| 25 | 3.17 to 3.56 | 1.46 | 1.02 | 0.975 | S 52% |
| 26 | 3.23 to 3.63 | 1.10 | 0.54 | 0.974 | S 50% |
| 27 | 3.44 to 3.84 | 1.11 | 0.57 | 0.972 | S 51% |
| 28 | 3.56 to 3.91 | 1.10 | 0.75 | 0.970 | S 51% |
| 29 | 3.72 to 4.01 | 0.66 | 0.36 | 0.969 | S 57% |
| 30 | 3.82 to 4.10 | 0.74 | 0.56 | 0.967 | S 58% |
| 31 | 3.93 to 4.29 | 0.74 | 0.49 | 0.964 | S 54% |
| 32 | 4.12 to 4.46 | 0.64 | 0.35 | 0.961 | S 60% |
| 33 | 4.21 to 4.71 | 0.85 | 0.21 | 0.959 | S 61% |
| 34 | 4.39 to 4.73 | 0.59 | 0.33 | 0.957 | S 61% |
| 35 | 4.45 to 4.83 | 0.76 | 0.18 | 0.955 | S 56% |
| 36 | 4.54 to 4.91 | 0.10 | 0.54 | 0.953 | S 68% |
| 37 | 4.75 to 5.15 | 0.86 | 0.13 | 0.949 | S 65% |
| 38 | 4.79 to 5.28 | 0.85 | 0.17 | 0.947 | S 69% |
| 39 | 4.95 to 5.60 | 1.00 | 0.16 | 0.943 | S 74% |
| 40 | 5.00 to 5.69 | 0.96 | 0.11 | 0.941 | S 75% |
| 41 | 5.21 to 5.82 | 1.02 | 0.18 | 0.937 | S 78% |
| 42 | 5.28 to 5.88 | 0.98 | 0.13 | 0.936 | S 77% |
| 43 | 5.49 to 6.09 | 1.03 | 0.13 | 0.932 | S 77% |
| 44 | 5.59 to 6.18 | 0.93 | 0.14 | 0.930 | S 77% |
| 45 | 5.73 to 6.28 | 0.97 | 0.13 | 0.928 | S 75% |
| 46 | 5.77 to 6.38 | 0.92 | 0.18 | 0.926 | S 74% |
| 47 | 5.89 to 6.46 | 0.92 | 0.20 | 0.923 | S 76% |
| 48 | 6.08 to 6.52 | 0.81 | 0.18 | 0.920 | S 77% |
| 49 | 6.23 to 6.62 | 0.72 | 0.21 | 0.917 | S 72% |
| 50 | 6.30 to 6.67 | 0.76 | 0.17 | 0.914 | S 77% |
| 51 | 6.62 to 6.89 | 0.87 | 0.06 | 0.909 | S 69% |
| 52 | 6.74 to 6.95 | 0.63 | 0.14 | 0.906 | S 74% |
| 53 | 6.79 to 7.01 | 0.55 | 0.20 | 0.904 | S 73% |
| 54 | 6.90 to 7.10 | 0.45 | 0.15 | 0.902 | S 77% |
| 55 | 7.10 to 7.49 | 0.66 | 0.11 | 0.895 | S 75% |
| 56 | 7.15 to 7.56 | 0.60 | 0.14 | 0.892 | S 75% |
| 57 | 7.30 to 7.72 | 0.45 | 0.07 | 0.887 | S 74% |
| 58 | 7.42 to 7.74 | 0.47 | 0.07 | 0.885 | S 76% |
| 59 | 7.46 to 7.94 | 0.52 | 0.07 | 0.882 | S 76% |
| 60 | 7.53 to 8.00 | 0.52 | 0.06 | 0.880 | S 76% |
| 61 | 7.73 to 8.27 | 0.35 | 0.05 | 0.870 | S 69% |
| 62 | 7.79 to 8.41 | 0.34 | 0.08 | 0.868 | S 72% |
| 63 | 8.21 to 8.56 | 0.41 | 0.15 | 0.863 | S 70% |
| 64 | 8.32 to 8.68 | 0.25 | 0.15 | 0.859 | S 69% |
| 65 | 8.48 to 8.73 | 0.54 | 0.15 | 0.856 | S 69% |
| 66 | 8.62 to 8.79 | 0.49 | 0.12 | 0.853 | S 72% |
| 67 | 8.70 to 8.97 | 0.57 | 0.11 | 0.850 | S 72% |
| 68 | 8.84 to 9.13 | 0.57 | 0.09 | 0.846 | S 74% |
| 69 | 9.09 to 9.29 | 0.44 | 0.04 | 0.839 | S 71% |
| 70 | 9.38 to 9.50 | 0.40 | 0.03 | 0.830 | S 78% |
| 71 | 10.21 to 10.44 | 0.79 | 0.00 | 0.801 | S 89% |
| 72 | 10.27 to 10.52 | 0.89 | 0.01 | 0.799 | S 89% |
| 73 | 11.25 to 11.95 | 0.41 | 0.09 | 0.756 | S 92% |
| 74 | 11.32 to 11.98 | 0.35 | 0.03 | 0.755 | S 92% |
| 75 | 12.37 to 12.93 | 0.48 | 0.07 | 0.717 | S 98% |
| 76 | 12.40 to 12.94 | 0.48 | 0.08 | 0.716 | S 97% |
| 77 | 13.59 to 14.03 | 0.49 | 0.03 | 0.676 | S 79% |
| 78 | 13.64 to 14.10 | 0.53 | 0.04 | 0.674 | S 78% |
| 79 | 14.07 to 14.40 | 0.34 | 0.01 | 0.659 | S 53% |
| 80 | 14.19 to 14.51 | 0.36 | 0.02 | 0.656 | S 53% |
| 81 | 15.23 to 15.65 | 0.49 | 0.03 | 0.616 | Si 56% |
| 82 | 15.26 to 15.69 | 0.50 | 0.05 | 0.615 | Si 56% |
| 83 | 16.22 to 16.32 | 0.51 | 0.01 | 0.586 | Si 59% |
| 84 | 16.25 to 16.37 | 0.49 | 0.02 | 0.583 | Si 60% |
| 85 | 16.38 to 16.96 | 0.45 | 0.02 | 0.569 | Si 61% |
| 86 | 16.51 to 16.99 | 0.44 | 0.02 | 0.566 | Si 61% |
| 87 | 16.69 to 17.18 | 0.46 | 0.01 | 0.561 | Si 61% |
| 88 | 16.78 to 17.36 | 0.41 | 0.02 | 0.555 | Si 62% |
| 89 | 17.24 to 17.47 | 0.44 | 0.02 | 0.546 | Si 62% |
| 90 | 17.32 to 17.55 | 0.43 | 0.02 | 0.543 | Si 62% |
| 91 | 17.55 to 18.05 | 0.29 | 0.02 | 0.531 | Si 61% |
| 92 | 17.66 to 18.12 | 0.29 | 0.03 | 0.526 | Si 62% |
| 93 | 18.10 to 18.37 | 0.43 | 0.01 | 0.515 | Si 66% |
| 94 | 18.17 to 18.55 | 0.41 | 0.01 | 0.512 | Si 66% |
| 95 | 26.39 to 26.55 | 0.11 | 0.00 | 0.267 | F 55% |
| 96 | 26.50 to 26.69 | 0.06 | 0.01 | 0.264 | F 54% |

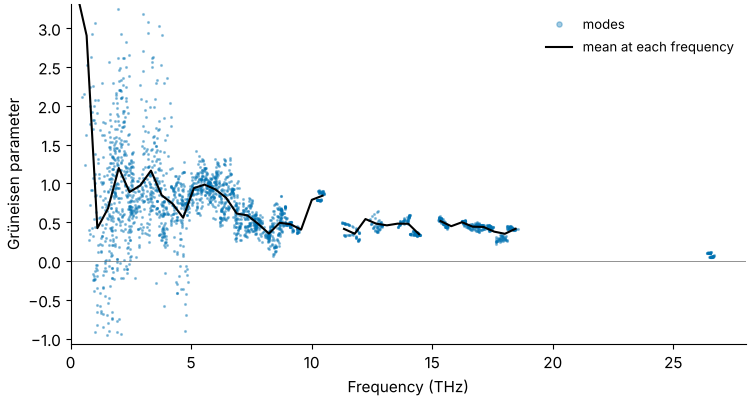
The volume Grüneisen parameters of 2,500 modes of S58 picked at random from the mesh, of which 31 lie outside the plot. A positive one softens as the crystal swells. Modes with a negative one hold 3.8% of the heat capacity at 300 K.

#### Expansion to first order

Warming at a fixed cell builds up a thermal pressure, positive in compression, whose slope with temperature is Σ c·γᵢ/V over the modes, where c is a mode's heat capacity. Letting the cell yield turns that into α = S·Σ c·γ/V. At 300 K, Cv = 2.5443 k per atom and V = 21.827 Å³ per atom, so Cv/V = 1.6094 MPa/K.

| Direction | γ, weighted by heat capacity | Thermal pressure's slope (MPa/K) | α (10⁻⁶/K) |
| --- | --- | --- | --- |
| xx | 1.252 | 2.014 | 27.58 |
| yy | 0.255 | 0.411 | −2.33 |
| zz | 0.702 | 1.129 | 2.69 |
| yz | −0.147 | −0.237 | −52.43 |
| xz | −0.367 | −0.591 | −44.15 |
| xy | 0.288 | 0.463 | 60.33 |

The first three add up to a volume coefficient of 27.9×10⁻⁶/K, and the shears are engineering strains. The tensor's principal values are −28.0, −8.1, 64.0×10⁻⁶/K. Zero-point motion alone swells the static cell by 0.46% in volume. The heat capacity at constant pressure adds T·V·α·C·α, which is 0.0589 k per atom at 300 K.

| T (K) | γ = αBV/Cv | α along a (10⁻⁶/K) | along b | along c | α volume | Volume over the static one (%) | Cp (J/(K mol of atoms)) |
| --- | --- | --- | --- | --- | --- | --- | --- |
| 30 | 0.892 | 11.87 | −1.47 | −5.34 | 5.24 | 0.465 | 3.084 |
| 40 | 0.876 | 15.39 | −2.00 | −5.92 | 7.74 | 0.471 | 4.648 |
| 50 | 0.860 | 17.91 | −2.39 | −5.83 | 10.04 | 0.480 | 6.143 |
| 75 | 0.823 | 21.71 | −2.90 | −4.50 | 14.79 | 0.511 | 9.478 |
| 100 | 0.793 | 23.69 | −3.00 | −3.00 | 18.25 | 0.553 | 12.170 |
| 125 | 0.769 | 24.88 | −2.91 | −1.80 | 20.77 | 0.602 | 14.315 |
| 150 | 0.749 | 25.66 | −2.74 | −0.89 | 22.66 | 0.656 | 16.047 |
| 200 | 0.722 | 26.64 | −2.34 | 0.30 | 25.25 | 0.777 | 18.626 |
| 250 | 0.704 | 27.22 | −2.01 | 0.99 | 26.88 | 0.907 | 20.396 |
| 300 | 0.692 | 27.58 | −1.75 | 1.43 | 27.94 | 1.045 | 21.644 |
| 350 | 0.684 | 27.83 | −1.56 | 1.71 | 28.67 | 1.186 | 22.551 |
| 400 | 0.678 | 28.00 | −1.41 | 1.91 | 29.18 | 1.331 | 23.232 |
| 450 | 0.673 | 28.13 | −1.31 | 2.05 | 29.55 | 1.478 | 23.760 |
| 500 | 0.670 | 28.22 | −1.23 | 2.15 | 29.83 | 1.626 | 24.182 |

Under 30 K the mesh is too coarse for the few modes that count. By 600 K the strain from warming has passed 1.7% in the mean or 3% in one direction, and a theory of first order gives no value.

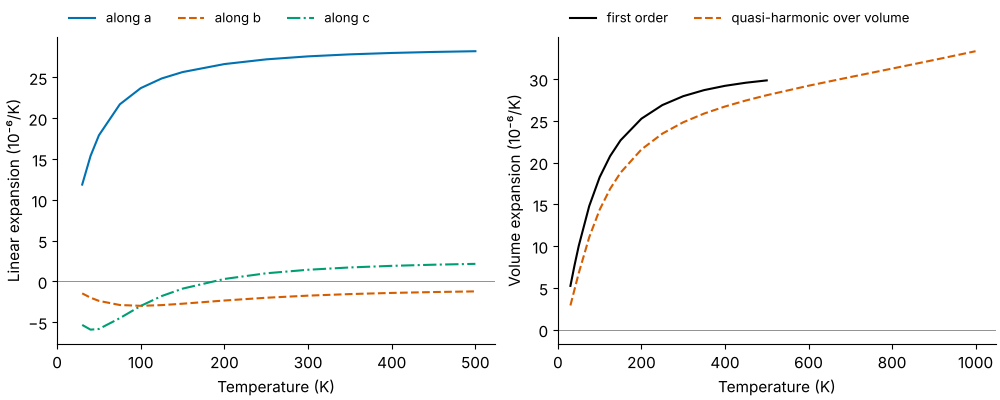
The coefficients of thermal expansion of S58, along the conventional cell's axes to first order (left) and of its volume (right). The first-order curves end before the strain from warming passes 1.7% in the mean or 3% in one direction. The quasi-harmonic curve ends where its least free energy leaves the volumes in the fit, or at 1,000 K.

#### The quasi-harmonic approximation over volume

At each of these volumes the cell's shape and the atoms were relaxed in the static potential, and the phonons were calculated again. Energies are in meV per atom, the static one being measured from the static minimum.

| Change (%) | Volume (Å³/atom) | Static energy | Static pressure (GPa) | Lowest mode (THz) | Mean (THz) | Phonons' free energy at 0 K | 300 K | 600 K | 900 K | In the fit |
| --- | --- | --- | --- | --- | --- | --- | --- | --- | --- | --- |
| −3.5 | 21.063 | 2.74 | 1.600 | 0.23 | 8.032 | 49.83 | 4.96 | −109.00 | −261.15 | no |
| −2.0 | 21.390 | 1.13 | 0.836 | 0.24 | 7.956 | 49.36 | 3.88 | −111.00 | −264.10 | yes |
| −1.0 | 21.608 | 0.28 | 0.410 | 0.24 | 7.919 | 49.13 | 3.47 | −111.74 | −265.19 | yes |
| 0.0 | 21.827 | 0.00 | 0.000 | 0.23 | 7.875 | 48.85 | 2.82 | −112.93 | −266.95 | yes |
| 1.0 | 22.045 | 0.26 | −0.383 | 0.23 | 7.838 | 48.62 | 2.35 | −113.80 | −268.23 | yes |
| 2.0 | 22.263 | 1.03 | −0.741 | 0.23 | 7.803 | 48.41 | 1.90 | −114.60 | −269.41 | yes |
| 3.5 | 22.590 | 3.06 | −1.239 | 0.22 | 7.753 | 48.10 | 1.23 | −115.84 | −271.22 | yes |
| 5.0 | 22.918 | 6.06 | −1.685 | 0.22 | 7.706 | 47.81 | 0.57 | −117.06 | −273.03 | yes |
| 7.0 | 23.354 | 11.33 | −2.170 | 0.19 | 7.644 | 47.42 | −0.60 | −119.27 | −276.30 | yes |
| 9.5 | 23.900 | 18.19 | −2.462 | 0.17 | 7.608 | 47.20 | −0.99 | −119.94 | −277.28 | no |

Modes that are imaginary or under 0.1 THz are left out of the sums, and take their entropy with them. So the fit uses the longest run of volumes round the static one in which a real lowest mode keeps a third of its frequency, the share that is left out changes by under 0.05%, the cell relaxed, and the results lie on smooth curves.

The static energy is fitted by a third-order Birch–Murnaghan curve, which gives the calculated pressures within 0.03 GPa, and the phonons' free energy by a parabola, which misses it at 300 K by at most 0.111 meV per atom. Their sum F is least at the equilibrium volume. There B = V·∂²F/∂V², α = (∂s/∂V)/B with s the entropy, and Cp = Cv + T·V·B·α².

| T (K) | Volume (Å³/atom) | B (GPa) | α volume (10⁻⁶/K) | The same to first order | Cp (J/(K mol of atoms)) |
| --- | --- | --- | --- | --- | --- |
| 0 | 21.9209 | 39.5 | 0.0 | 0.0 | 0.000 |
| 50 | 21.9233 | 39.3 | 6.8 | 10.0 | 6.128 |
| 75 | 21.9282 | 39.1 | 11.1 | 14.8 | 9.436 |
| 100 | 21.9356 | 39.0 | 14.4 | 18.2 | 12.093 |
| 125 | 21.9439 | 38.8 | 16.9 | 20.8 | 14.201 |
| 150 | 21.9538 | 38.6 | 18.8 | 22.7 | 15.895 |
| 200 | 21.9759 | 38.3 | 21.6 | 25.3 | 18.399 |
| 250 | 22.0009 | 37.9 | 23.5 | 26.9 | 20.095 |
| 300 | 22.0274 | 37.5 | 24.8 | 27.9 | 21.270 |
| 350 | 22.0554 | 37.1 | 25.9 | 28.7 | 22.105 |
| 400 | 22.0844 | 36.8 | 26.7 | 29.2 | 22.716 |
| 450 | 22.1143 | 36.4 | 27.4 | 29.6 | 23.176 |
| 500 | 22.1448 | 36.0 | 28.1 | 29.8 | 23.530 |
| 600 | 22.2086 | 35.2 | 29.2 | none | 24.035 |
| 700 | 22.2744 | 34.4 | 30.2 | none | 24.378 |
| 800 | 22.3432 | 33.6 | 31.2 | none | 24.630 |
| 900 | 22.4144 | 32.7 | 32.3 | none | 24.827 |
| 1000 | 22.4881 | 31.9 | 33.3 | none | 24.992 |

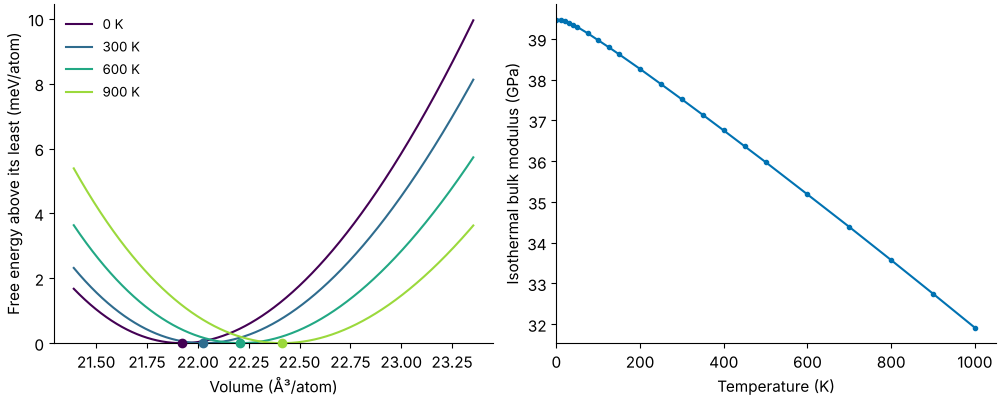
The fitted quasi-harmonic free energy of S58 against volume, each curve measured from its own lowest value, with a dot on each minimum that lies inside the range (left). The bulk modulus is the curvature at the minimum (right).

#### Error bars

The first-order calculation was repeated with a supercell of 832 atoms, a mesh of 10×8×2 and strains of ±1.0%. Its lowest mode is 0.34 THz. At 300 K the two runs give the following.

| Run | α along a (10⁻⁶/K) | along b | along c | α volume | γ = αBV/Cv | Static B (GPa) | Cp (J/(K mol of atoms)) | Entropy (J/(K mol of atoms)) |
| --- | --- | --- | --- | --- | --- | --- | --- | --- |
| Main | 27.58 | −1.75 | 1.43 | 27.94 | 0.69 | 39.85 | 21.64 | 28.61 |
| Repeated | 24.24 | 0.02 | 2.22 | 26.99 | 0.67 | 39.89 | 21.49 | 28.62 |

The fit over volume was repeated without an outer volume.

| Fit | B (GPa) | α volume (10⁻⁶/K) |
| --- | --- | --- |
| All volumes | 37.52 | 24.82 |
| Without the smallest | 37.66 | 24.39 |
| Without the largest | 38.94 | 23.99 |

| Value | Source | Arithmetic | Change |
| --- | --- | --- | --- |
| Volume expansion, first order (10⁻⁶/K) | supercell, mesh and strain | 26.99 − 27.94 | −0.95 |
| Volume expansion, first order (10⁻⁶/K) | the two theories | 24.82 − 27.94 | −3.12 |
| Volume expansion, quasi-harmonic over volume (10⁻⁶/K) | the two theories | 27.94 − 24.82 | 3.12 |
| Volume expansion, quasi-harmonic over volume (10⁻⁶/K) | the fit's range | 23.99 − 24.82 | −0.83 |
| Grüneisen parameter, αBV/Cv | supercell, mesh and strain | 0.67 − 0.69 | −0.02 |
| Grüneisen parameter, αBV/Cv | the two theories | −3.12 × 0.0248, which is BV/Cv in 10⁶ K | −0.08 |
| Cp (J/(K mol of atoms)) | supercell, mesh and strain | 21.49 − 21.64 | −0.15 |
| Cp (J/(K mol of atoms)) | the expansion's bar | 2 × 3.26/100.05 × 0.49, which is Cp − Cv; 100.05 is the sum of the principal expansions without their signs | 0.03 |
| Vibrational entropy (J/(K mol of atoms)) | supercell, mesh and strain | 28.62 − 28.61 | 0.01 |
| Static bulk modulus (GPa) | supercell, mesh and strain | 39.89 − 39.85 | 0.04 |
| Bulk modulus, quasi-harmonic over volume (GPa) | the fit's range | 38.94 − 37.52 | 1.42 |

A value's bar is the root of the sum of the squares of its changes, and at least one in the last place that is printed.

### The polymorph's values

| At 300 K | Value | Error bar | The bar covers |
| --- | --- | --- | --- |
| Volume expansion, first order (10⁻⁶/K) | 27.9 | ±3.3 | supercell, mesh and strain; the two theories |
| Volume expansion, quasi-harmonic over volume (10⁻⁶/K) | 24.8 | ±3.2 | the two theories; the fit's range |
| Grüneisen parameter, αBV/Cv | 0.69 | ±0.08 | supercell, mesh and strain; the two theories |
| Cp (J/(K mol of atoms)) | 21.64 | ±0.15 | supercell, mesh and strain; the expansion's bar |
| Vibrational entropy (J/(K mol of atoms)) | 28.61 | ±0.01 | supercell, mesh and strain |
| Static bulk modulus (GPa) | 39.9 | ±0.1 | supercell, mesh and strain |
| Bulk modulus, quasi-harmonic over volume (GPa) | 37.5 | ±1.4 | the fit's range |
| Cp (J/(g K)) | 0.471 | ±0.003 | supercell, mesh and strain; the expansion's bar |
| Debye temperature of the hot limit, from the mean square frequency (K) | 605 | not calculated | nothing |

The linear expansion of S58 at 300 K, to first order and in 10⁻⁶/K, is:

| Run | Along a | Along b | Along c | Least principal value | Middle | Greatest |
| --- | --- | --- | --- | --- | --- | --- |
| Main | 27.6 | −1.7 | 1.4 | −28.0 | −8.1 | 64.0 |
| Repeated with other settings | 24.2 | 0.0 | 2.2 | −20.2 | −3.3 | 50.5 |

As a test, six supercells were drawn from the harmonic phonons' own distribution of displacements, with zero-point motion. This is the rms force that the harmonic constants miss in them, as a share of the whole, at the first of 100, 300 and 600 K where it passes 40%. The test's supercell is smaller than the phonons', and has harmonic constants of its own. A large share need not shift an element's mean frequency much.

| T (K) | All atoms of S58 | F | Si | S | Cu | Ce |
| --- | --- | --- | --- | --- | --- | --- |
| 600 | 37% | 41% | 31% | 36% | 44% | 48% |

No bar covers anharmonicity beyond the quasi-harmonic level or the functional's error. The potential has no spins, so magnetic order, its heat capacity and its coupling to the lattice are left out. For Ce in S58 48% of the rms force isn't harmonic at 600 K, so that element's motion is rough from there. No separate long-range electric term is added to the phonons, so the splitting of longitudinal from transverse optical modes is missing at Γ and rough near it. Values above room temperature assume that the phase survives.

The route over volume fits a parabola to the phonons' free energy and entropy. On the same volumes, other polynomials give:

| T (K) | Fit | Volume expansion (10⁻⁶/K) | Bulk modulus (GPa) |
| --- | --- | --- | --- |
| 300 | Parabola, as above | 24.8 | 37.5 |
| 300 | Cubic | 22.2 | 39.5 |
| 300 | Quartic | 24.1 | 40.3 |

So these quasi-harmonic values hang on the fit's order, which no bar covers. The higher orders also follow the noise more, so they don't replace the parabola's.

## Powder patterns and thermal motion of polymorph S58

DFT here is VASP in r²SCAN+rVV10.

The phonons here are calculated in the learned interatomic potential that was used for the structure search.

A powder pattern is how a laboratory would recognise the phase. The lines' places follow from the cell by Bragg's law, λ = 2d sin θ, and their strengths from the structure factor F = Σ f·exp(−2π² g·U·g)·exp(2πi g·r), summed over the atoms. Here g is the reciprocal vector of length 1/d, r an atom's place, U its tensor of mean square displacements, and f its scattering strength. For X-rays f starts at the atomic number and falls with sin θ/λ, and for neutrons it's a fixed length, which doesn't grow with the atomic number. Both come from standard tables for neutral, natural atoms. The wavelength is set to λ = 1.5406 Å (copper Kα₁) throughout.

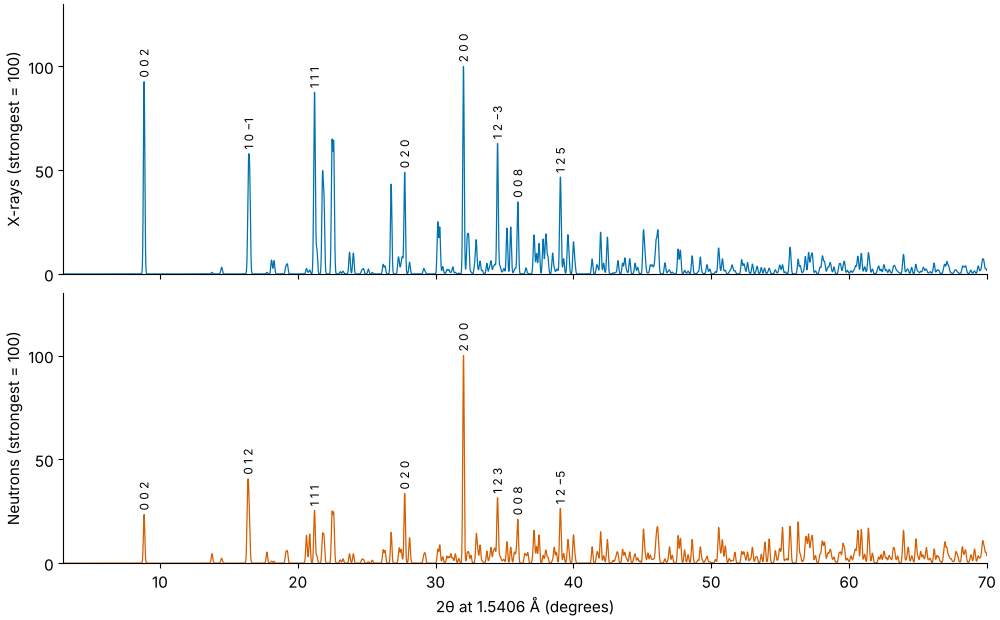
The calculated powder pattern of S58, for X-rays (top) and neutrons (bottom). Lines are given a full width of 0.12°, and some strong peaks are labelled, in the conventional cell of S58, by the reflection that adds the most at their top.

### Polymorph S58

DFT's static cell, in P1, has a = 5.537, b = 6.424 and c = 19.935 Å, with α = 88.7°, β = 89.9° and γ = 89.3°. The thermal strain comes from the learned potential's phonons in twelve strained cells. To first order it is the elastic compliance times Σ E·γ/V, where E is a mode's energy with its zero-point part, γ its Grüneisen tensor and V the volume. At 300 K that gives 0.89%, 0.01% and 0.12% along a, b and c. The cell then has a = 5.587, b = 6.425 and c = 19.959 Å, with α = 89.7°, β = 90.7° and γ = 88.2°, which is 1.0% larger in volume. The fractional coordinates are left as DFT's.

#### Thermal motion

An atom of mass m has U = Σ E·e·e*/(m·ω²), averaged over the mesh's wave vectors and summed over the branches, where E is a mode's energy with its zero-point part and e the atom's part of its eigenvector. These come from the learned potential's harmonic phonons, on a mesh of 12×12×4. A finite mesh misses a little of the longest waves' motion. At 300 K the distinct sites have the following, in Å², with B = 8π²U for the mean.

| Element and Wyckoff letter | x | y | z | Least U | Middle | Greatest | Mean U | B |
| --- | --- | --- | --- | --- | --- | --- | --- | --- |
| F a | 0.7661 | 0.0684 | 0.7162 | 0.0109 | 0.0231 | 0.0374 | 0.0238 | 1.88 |
| F a | 0.1865 | 0.1064 | 0.2162 | 0.0110 | 0.0244 | 0.0407 | 0.0254 | 2.00 |
| Si a | 0.2845 | 0.7107 | 0.6137 | 0.0088 | 0.0112 | 0.0144 | 0.0114 | 0.90 |
| Si a | 0.6561 | 0.0818 | 0.7902 | 0.0100 | 0.0116 | 0.0125 | 0.0113 | 0.90 |
| Si a | 0.7660 | 0.6166 | 0.5154 | 0.0090 | 0.0097 | 0.0105 | 0.0097 | 0.77 |
| Si a | 0.6626 | 0.4626 | 0.1129 | 0.0085 | 0.0111 | 0.0180 | 0.0125 | 0.99 |
| Si a | 0.2940 | 0.1119 | 0.2904 | 0.0102 | 0.0117 | 0.0131 | 0.0117 | 0.92 |
| Si a | 0.1800 | 0.5831 | 0.0157 | 0.0089 | 0.0097 | 0.0109 | 0.0098 | 0.78 |
| S a | 0.1540 | 0.5806 | 0.5197 | 0.0083 | 0.0101 | 0.0292 | 0.0159 | 1.25 |
| S a | 0.2823 | 0.0576 | 0.7887 | 0.0098 | 0.0130 | 0.0332 | 0.0187 | 1.47 |
| S a | 0.2663 | 0.3356 | 0.9526 | 0.0083 | 0.0142 | 0.0167 | 0.0131 | 1.03 |
| S a | 0.6481 | 0.5987 | 0.6160 | 0.0092 | 0.0108 | 0.0364 | 0.0188 | 1.48 |
| S a | 0.7551 | 0.3596 | 0.8344 | 0.0095 | 0.0148 | 0.0198 | 0.0147 | 1.16 |
| S a | 0.1427 | 0.5656 | 0.7003 | 0.0089 | 0.0165 | 0.0174 | 0.0142 | 1.12 |
| S a | 0.2232 | 0.0333 | 0.6008 | 0.0107 | 0.0145 | 0.0506 | 0.0252 | 1.99 |
| S a | 0.2644 | 0.8608 | 0.9647 | 0.0081 | 0.0121 | 0.0202 | 0.0135 | 1.06 |
| S a | 0.7749 | 0.8274 | 0.8508 | 0.0092 | 0.0106 | 0.0197 | 0.0131 | 1.04 |
| S a | 0.7898 | 0.6053 | 0.0185 | 0.0084 | 0.0097 | 0.0357 | 0.0179 | 1.41 |
| S a | 0.6697 | 0.0887 | 0.2893 | 0.0101 | 0.0143 | 0.0250 | 0.0165 | 1.30 |
| S a | 0.6853 | 0.3642 | 0.4545 | 0.0086 | 0.0120 | 0.0182 | 0.0129 | 1.02 |
| S a | 0.8007 | 0.5975 | 0.1992 | 0.0091 | 0.0172 | 0.0224 | 0.0163 | 1.28 |
| S a | 0.1969 | 0.3842 | 0.3389 | 0.0088 | 0.0139 | 0.0240 | 0.0156 | 1.23 |
| S a | 0.7313 | 0.1424 | 0.1006 | 0.0106 | 0.0166 | 0.0544 | 0.0272 | 2.15 |
| S a | 0.2922 | 0.5555 | 0.1164 | 0.0095 | 0.0107 | 0.0418 | 0.0207 | 1.63 |
| S a | 0.6831 | 0.8900 | 0.4617 | 0.0085 | 0.0135 | 0.0170 | 0.0130 | 1.02 |
| S a | 0.1739 | 0.8527 | 0.3475 | 0.0089 | 0.0107 | 0.0206 | 0.0134 | 1.06 |
| Cu a | 0.2109 | 0.2285 | 0.6905 | 0.0167 | 0.0198 | 0.0252 | 0.0206 | 1.63 |
| Cu a | 0.7293 | 0.9358 | 0.1907 | 0.0162 | 0.0228 | 0.0275 | 0.0222 | 1.75 |
| Ce a | 0.7939 | 0.1096 | 0.9615 | 0.0110 | 0.0155 | 0.0201 | 0.0155 | 1.23 |
| Ce a | 0.2890 | 0.6234 | 0.8354 | 0.0095 | 0.0131 | 0.0203 | 0.0143 | 1.13 |
| Ce a | 0.1636 | 0.1234 | 0.4625 | 0.0115 | 0.0146 | 0.0213 | 0.0158 | 1.25 |
| Ce a | 0.6624 | 0.6466 | 0.3353 | 0.0095 | 0.0137 | 0.0186 | 0.0139 | 1.10 |

| T (K) | Mean U of F | Mean U of Si | Mean U of S | Mean U of Cu | Mean U of Ce |
| --- | --- | --- | --- | --- | --- |
| 0 | 0.0054 | 0.0024 | 0.0032 | 0.0031 | 0.0018 |
| 100 | 0.0097 | 0.0045 | 0.0065 | 0.0077 | 0.0052 |
| 200 | 0.0169 | 0.0077 | 0.0115 | 0.0144 | 0.0100 |
| 300 | 0.0246 | 0.0111 | 0.0167 | 0.0214 | 0.0149 |
| 400 | 0.0324 | 0.0145 | 0.0220 | 0.0284 | 0.0198 |
| 600 | 0.0482 | 0.0215 | 0.0328 | 0.0424 | 0.0296 |
| 900 | 0.0720 | 0.0321 | 0.0490 | 0.0635 | 0.0444 |

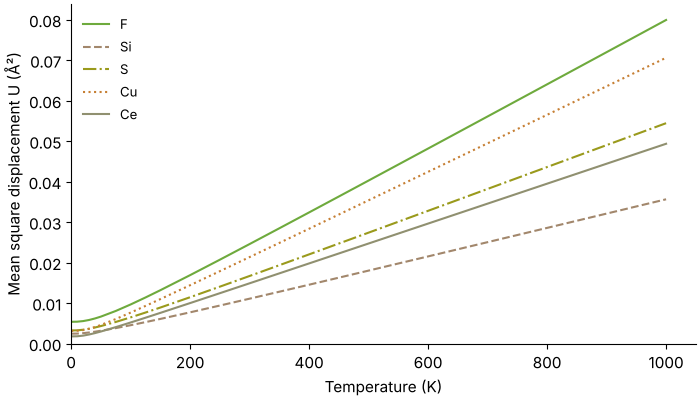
The harmonic mean square displacement along one direction in S58, averaged over directions and over each element's atoms. What remains at 0 K is zero-point motion.

#### The strongest X-ray line, worked through

For 0 0 2, d = 9.9788 Å, so 2θ = 8.85° and sin θ/λ = 0.0501 per Å. Each element's sum is over its atoms in the calculated cell of 32, and holds their phases and thermal factors.

| Element | f (electrons) | Sum, real part | Imaginary part |
| --- | --- | --- | --- |
| F | 8.81 | −1.818 | 0.821 |
| Si | 13.43 | 0.506 | 1.395 |
| S | 15.48 | 1.278 | −1.037 |
| Cu | 28.45 | −1.463 | 1.354 |
| Ce | 56.40 | 0.819 | −2.670 |

Adding f times each sum gives |F| = 103.2 electrons. The line's strength is |F|² times the number of equivalent reflections, 2, times the Lorentz and polarisation factor (1 + cos²2θ)/(sin²θ·cos θ) = 332.7. Neutrons have the same form without the factor 1 + cos²2θ.

#### Lines

From 2θ = 3.1° to 70°, 406 distinct reflections reach 1% of the strongest for X-rays or for neutrons. These are the 150 strongest. Reflections that overlap are listed apart.

| h k l | d (Å) | 2θ (°) | Equivalents | X-ray F (electrons) | X-ray strength (strongest = 100) | Neutron F (fm) | Neutron strength (strongest = 100) |
| --- | --- | --- | --- | --- | --- | --- | --- |
| 0 0 2 | 9.9788 | 8.85 | 2 | 103.2 | 100.0 | 12.9 | 23.5 |
| 0 1 0 | 6.4219 | 13.78 | 2 | 14.6 | 0.8 | 8.8 | 4.6 |
| 0 1 2 | 5.4142 | 16.36 | 2 | 31.2 | 2.6 | 25.3 | 27.0 |
| 1 0 −1 | 5.3940 | 16.42 | 2 | 123.9 | 41.2 | 12.8 | 6.8 |
| 0 1 −2 | 5.3864 | 16.44 | 2 | 61.2 | 10.0 | 22.6 | 21.2 |
| 1 0 1 | 5.3618 | 16.52 | 2 | 128.8 | 43.9 | 13.6 | 7.7 |
| 0 0 4 | 4.9894 | 17.76 | 2 | 19.0 | 0.8 | 12.3 | 5.4 |
| 1 0 −2 | 4.8973 | 18.10 | 2 | 57.3 | 7.2 | 5.3 | 1.0 |
| 1 0 2 | 4.8494 | 18.28 | 2 | 56.6 | 6.9 | 5.1 | 0.9 |
| 0 1 3 | 4.6335 | 19.14 | 2 | 43.4 | 3.7 | 12.6 | 4.9 |
| 0 1 −3 | 4.6074 | 19.25 | 2 | 50.1 | 4.9 | 13.4 | 5.5 |
| 1 0 −3 | 4.3017 | 20.63 | 2 | 40.5 | 2.7 | 22.3 | 13.2 |
| 1 0 3 | 4.2531 | 20.87 | 2 | 35.3 | 2.0 | 23.2 | 14.0 |
| 1 1 −1 | 4.1891 | 21.19 | 2 | 162.1 | 41.7 | 21.3 | 11.6 |
| 1 1 1 | 4.1804 | 21.24 | 2 | 197.9 | 61.8 | 25.5 | 16.4 |
| 1 −1 0 | 4.1510 | 21.39 | 2 | 90.4 | 12.7 | 11.8 | 3.5 |
| −1 1 1 | 4.0740 | 21.80 | 2 | 180.6 | 48.8 | 23.2 | 13.0 |
| 1 −1 1 | 4.0542 | 21.91 | 2 | 157.5 | 36.7 | 22.6 | 12.2 |
| 0 1 4 | 3.9509 | 22.49 | 2 | 212.9 | 63.5 | 31.1 | 21.9 |
| 1 1 −2 | 3.9406 | 22.55 | 2 | 60.5 | 5.1 | 12.3 | 3.4 |
| 0 1 −4 | 3.9293 | 22.61 | 2 | 203.0 | 57.1 | 29.1 | 19.0 |
| 1 1 2 | 3.9262 | 22.63 | 2 | 70.1 | 6.8 | 11.8 | 3.1 |
| 1 0 −4 | 3.7422 | 23.76 | 2 | 95.2 | 11.3 | 14.9 | 4.5 |
| 1 0 4 | 3.6996 | 24.04 | 2 | 94.3 | 10.8 | 15.1 | 4.5 |
| 0 1 5 | 3.3987 | 26.20 | 2 | 69.4 | 4.9 | 19.4 | 6.4 |
| 0 1 −5 | 3.3815 | 26.33 | 2 | 62.9 | 4.0 | 18.9 | 6.0 |
| 0 0 6 | 3.3263 | 26.78 | 2 | 219.3 | 46.7 | 30.4 | 14.9 |
| 1 0 −5 | 3.2652 | 27.29 | 2 | 85.7 | 6.9 | 6.3 | 0.6 |
| 1 1 −4 | 3.2567 | 27.36 | 2 | 68.5 | 4.4 | 21.4 | 7.1 |
| 1 1 4 | 3.2404 | 27.50 | 2 | 70.0 | 4.5 | 20.3 | 6.4 |
| 1 0 5 | 3.2297 | 27.60 | 2 | 92.4 | 7.8 | 7.8 | 0.9 |
| 0 2 0 | 3.2110 | 27.76 | 2 | 234.3 | 49.4 | 43.0 | 27.9 |
| −1 1 4 | 3.2104 | 27.77 | 2 | 61.3 | 3.4 | 19.7 | 5.8 |
| 1 −1 4 | 3.1720 | 28.11 | 2 | 61.0 | 3.3 | 21.1 | 6.5 |
| 0 2 −2 | 3.0516 | 29.24 | 2 | 36.2 | 1.1 | 17.9 | 4.4 |
| 0 1 6 | 2.9604 | 30.16 | 2 | 188.0 | 26.7 | 22.6 | 6.6 |
| 0 1 −6 | 2.9468 | 30.31 | 2 | 179.0 | 23.9 | 26.2 | 8.7 |
| 1 0 −6 | 2.8723 | 31.11 | 2 | 32.4 | 0.7 | 19.2 | 4.5 |
| 1 0 6 | 2.8434 | 31.44 | 2 | 35.2 | 0.9 | 19.5 | 4.5 |
| 1 2 −1 | 2.7941 | 32.01 | 2 | 96.0 | 6.1 | 7.5 | 0.7 |
| 2 0 0 | 2.7922 | 32.03 | 2 | 385.6 | 98.5 | 93.1 | 100.0 |
| 2 0 −1 | 2.7696 | 32.30 | 2 | 164.3 | 17.6 | 20.0 | 4.5 |
| 2 0 1 | 2.7609 | 32.40 | 2 | 167.3 | 18.1 | 20.8 | 4.9 |
| 1 −2 1 | 2.7177 | 32.93 | 2 | 106.5 | 7.1 | 9.9 | 1.1 |
| 1 2 −2 | 2.7157 | 32.96 | 2 | 106.7 | 7.1 | 26.9 | 7.9 |
| 1 2 2 | 2.7145 | 32.97 | 2 | 80.6 | 4.0 | 21.4 | 5.0 |
| 0 2 4 | 2.7071 | 33.06 | 2 | 53.5 | 1.8 | 22.2 | 5.4 |
| 0 2 −4 | 2.6932 | 33.24 | 2 | 90.7 | 5.0 | 26.9 | 7.8 |
| −1 2 2 | 2.6558 | 33.72 | 2 | 96.4 | 5.5 | 23.5 | 5.8 |
| 1 1 −6 | 2.6328 | 34.02 | 2 | 106.7 | 6.6 | 26.9 | 7.5 |
| 1 1 6 | 2.6199 | 34.20 | 2 | 79.7 | 3.6 | 23.8 | 5.8 |
| 0 1 −7 | 2.6004 | 34.46 | 2 | 67.7 | 2.6 | 20.8 | 4.4 |
| 1 2 −3 | 2.5983 | 34.49 | 2 | 253.4 | 36.2 | 37.4 | 14.1 |
| 1 2 3 | 2.5968 | 34.51 | 2 | 235.1 | 31.1 | 38.2 | 14.6 |
| −1 2 3 | 2.5487 | 35.18 | 2 | 202.5 | 22.2 | 31.7 | 9.7 |
| 1 −2 3 | 2.5299 | 35.45 | 2 | 208.1 | 23.0 | 26.6 | 6.8 |
| 2 1 2 | 2.5019 | 35.86 | 2 | 52.3 | 1.4 | 22.8 | 4.9 |
| 0 0 8 | 2.4947 | 35.97 | 2 | 264.5 | 36.0 | 45.3 | 19.1 |
| 2 1 −3 | 2.4205 | 37.11 | 2 | 135.4 | 8.8 | 26.1 | 6.0 |
| −1 2 4 | 2.4173 | 37.16 | 2 | 170.8 | 14.0 | 36.3 | 11.5 |
| 2 1 3 | 2.4067 | 37.33 | 2 | 149.4 | 10.6 | 30.2 | 7.9 |
| 1 −2 4 | 2.3959 | 37.51 | 2 | 183.5 | 15.8 | 39.7 | 13.6 |
| 1 1 −7 | 2.3784 | 37.80 | 2 | 164.4 | 12.5 | 15.5 | 2.0 |
| −2 1 3 | 2.3766 | 37.82 | 2 | 117.0 | 6.3 | 15.0 | 1.9 |
| 1 1 7 | 2.3673 | 37.98 | 2 | 172.1 | 13.5 | 23.0 | 4.4 |
| −1 1 7 | 2.3637 | 38.04 | 2 | 156.8 | 11.2 | 18.9 | 3.0 |
| 2 −1 3 | 2.3566 | 38.16 | 2 | 136.1 | 8.4 | 18.0 | 2.7 |
| 1 −1 7 | 2.3368 | 38.49 | 2 | 155.3 | 10.7 | 12.6 | 1.3 |
| 0 1 8 | 2.3299 | 38.61 | 2 | 79.3 | 2.8 | 30.3 | 7.5 |
| 0 1 −8 | 2.3210 | 38.77 | 2 | 56.3 | 1.4 | 25.3 | 5.2 |
| 2 1 −4 | 2.3067 | 39.02 | 2 | 138.1 | 8.2 | 24.4 | 4.8 |
| 1 2 −5 | 2.3049 | 39.05 | 2 | 206.3 | 18.3 | 39.8 | 12.7 |
| 0 2 −6 | 2.3037 | 39.07 | 2 | 124.5 | 6.7 | 7.5 | 0.5 |
| 1 2 5 | 2.3031 | 39.08 | 2 | 221.1 | 21.0 | 37.2 | 11.1 |
| 2 1 4 | 2.2909 | 39.30 | 2 | 136.6 | 7.9 | 24.1 | 4.6 |
| −1 2 5 | 2.2742 | 39.60 | 2 | 198.7 | 16.4 | 35.1 | 9.6 |
| −2 1 4 | 2.2697 | 39.68 | 2 | 123.3 | 6.3 | 23.9 | 4.4 |
| 1 −2 5 | 2.2520 | 40.00 | 2 | 197.3 | 15.8 | 41.5 | 13.2 |
| 2 −1 4 | 2.2466 | 40.10 | 2 | 118.0 | 5.6 | 21.8 | 3.6 |
| 2 1 −5 | 2.1811 | 41.36 | 2 | 143.1 | 7.7 | 33.2 | 8.0 |
| 2 1 5 | 2.1644 | 41.70 | 2 | 105.6 | 4.1 | 23.9 | 4.1 |
| 1 1 −8 | 2.1601 | 41.78 | 2 | 80.2 | 2.4 | 23.9 | 4.0 |
| 2 0 −6 | 2.1508 | 41.97 | 2 | 130.0 | 6.2 | 22.1 | 3.4 |
| −2 1 5 | 2.1506 | 41.98 | 2 | 143.4 | 7.5 | 20.7 | 3.0 |
| 1 1 8 | 2.1506 | 41.98 | 2 | 102.7 | 3.9 | 28.0 | 5.5 |
| 2 2 0 | 2.1400 | 42.20 | 2 | 120.7 | 5.3 | 21.5 | 3.2 |
| 2 0 6 | 2.1266 | 42.47 | 2 | 140.4 | 7.0 | 24.4 | 4.1 |
| 2 −1 5 | 2.1261 | 42.48 | 2 | 117.3 | 4.9 | 16.5 | 1.9 |
| 0 3 −2 | 2.0906 | 43.24 | 2 | 132.8 | 6.0 | 17.4 | 2.0 |
| 2 −2 0 | 2.0755 | 43.57 | 2 | 128.5 | 5.5 | 31.8 | 6.7 |
| 1 0 −9 | 2.0692 | 43.71 | 2 | 112.2 | 4.2 | 22.1 | 3.2 |
| −2 2 1 | 2.0670 | 43.76 | 2 | 123.7 | 5.1 | 20.0 | 2.6 |
| 1 0 9 | 2.0529 | 44.08 | 2 | 113.3 | 4.2 | 22.3 | 3.2 |
| 1 3 1 | 2.0097 | 45.07 | 2 | 180.0 | 10.1 | 31.7 | 6.2 |
| 1 3 −1 | 2.0093 | 45.09 | 2 | 176.3 | 9.7 | 37.9 | 8.9 |
| 2 0 −7 | 2.0065 | 45.15 | 2 | 120.5 | 4.5 | 15.0 | 1.4 |
| 0 0 10 | 1.9958 | 45.41 | 2 | 41.8 | 0.5 | 28.4 | 4.9 |
| 2 0 7 | 1.9835 | 45.70 | 2 | 119.0 | 4.3 | 15.0 | 1.4 |
| 1 1 −9 | 1.9730 | 45.96 | 2 | 125.9 | 4.7 | 15.4 | 1.4 |
| 0 3 4 | 1.9713 | 46.00 | 2 | 124.6 | 4.6 | 17.1 | 1.7 |
| −1 3 1 | 1.9707 | 46.02 | 2 | 150.7 | 6.8 | 30.3 | 5.5 |
| 1 −3 1 | 1.9671 | 46.11 | 2 | 172.8 | 8.8 | 41.3 | 10.2 |
| −1 1 9 | 1.9659 | 46.14 | 2 | 139.5 | 5.8 | 19.0 | 2.2 |
| 1 1 9 | 1.9649 | 46.16 | 2 | 145.7 | 6.3 | 18.1 | 2.0 |
| 1 −1 9 | 1.9461 | 46.63 | 2 | 125.6 | 4.5 | 17.6 | 1.8 |
| 1 3 −3 | 1.9320 | 46.99 | 2 | 51.6 | 0.8 | 28.5 | 4.7 |
| 0 1 10 | 1.9089 | 47.60 | 2 | 192.9 | 10.2 | 37.8 | 8.1 |
| 0 1 −10 | 1.9028 | 47.76 | 2 | 200.9 | 11.0 | 40.1 | 9.0 |
| 2 0 −8 | 1.8711 | 48.62 | 2 | 175.3 | 8.1 | 37.0 | 7.5 |
| 2 0 8 | 1.8498 | 49.22 | 2 | 172.9 | 7.6 | 36.0 | 6.9 |
| 0 3 6 | 1.8047 | 50.53 | 2 | 198.1 | 9.4 | 45.4 | 10.6 |
| 0 3 −6 | 1.7955 | 50.81 | 2 | 154.8 | 5.7 | 40.5 | 8.3 |
| 3 0 −4 | 1.7507 | 52.21 | 2 | 157.5 | 5.5 | 31.1 | 4.7 |
| 2 0 −9 | 1.7463 | 52.35 | 2 | 132.7 | 3.9 | 29.7 | 4.3 |
| 3 0 4 | 1.7375 | 52.63 | 2 | 161.9 | 5.7 | 32.8 | 5.1 |
| 2 0 9 | 1.7268 | 52.98 | 2 | 131.1 | 3.7 | 30.2 | 4.3 |
| 0 2 10 | 1.6993 | 53.91 | 2 | 21.0 | 0.1 | 36.9 | 6.3 |
| 0 2 −10 | 1.6907 | 54.21 | 2 | 90.4 | 1.7 | 42.9 | 8.4 |
| −3 1 4 | 1.6775 | 54.67 | 2 | 82.8 | 1.4 | 31.0 | 4.3 |
| 3 −1 4 | 1.6643 | 55.14 | 2 | 68.3 | 0.9 | 31.2 | 4.3 |
| 0 0 12 | 1.6631 | 55.18 | 2 | 144.3 | 4.1 | 56.1 | 14.0 |
| 1 3 7 | 1.6490 | 55.70 | 2 | 208.4 | 8.4 | 50.7 | 11.2 |
| 1 3 −7 | 1.6472 | 55.76 | 2 | 193.8 | 7.2 | 45.6 | 9.1 |
| −1 3 7 | 1.6326 | 56.31 | 2 | 181.8 | 6.2 | 43.7 | 8.2 |
| 3 0 −6 | 1.6324 | 56.31 | 2 | 59.3 | 0.7 | 45.6 | 8.9 |
| 1 −3 7 | 1.6184 | 56.84 | 2 | 172.5 | 5.5 | 39.3 | 6.5 |
| 3 0 6 | 1.6165 | 56.92 | 2 | 56.1 | 0.6 | 45.1 | 8.6 |
| 3 2 −2 | 1.6129 | 57.06 | 2 | 180.9 | 6.0 | 43.0 | 7.8 |
| 0 1 12 | 1.6122 | 57.08 | 2 | 167.7 | 5.1 | 36.3 | 5.5 |
| 3 2 2 | 1.6092 | 57.20 | 2 | 145.4 | 3.8 | 34.9 | 5.1 |
| 0 1 −12 | 1.6078 | 57.25 | 2 | 165.8 | 5.0 | 36.7 | 5.7 |
| 0 4 0 | 1.6055 | 57.34 | 2 | 218.6 | 8.6 | 51.5 | 11.1 |
| 0 4 2 | 1.5865 | 58.09 | 2 | 158.5 | 4.4 | 27.9 | 3.2 |
| 0 4 −2 | 1.5837 | 58.21 | 2 | 128.6 | 2.9 | 32.3 | 4.3 |
| −3 2 2 | 1.5726 | 58.66 | 2 | 142.3 | 3.5 | 34.5 | 4.8 |
| 3 2 4 | 1.5482 | 59.68 | 2 | 177.5 | 5.2 | 38.7 | 5.9 |
| 1 2 11 | 1.5255 | 60.66 | 2 | 167.4 | 4.5 | 41.7 | 6.7 |
| −1 2 11 | 1.5213 | 60.84 | 2 | 140.5 | 3.1 | 33.8 | 4.4 |
| −3 2 4 | 1.5199 | 60.90 | 2 | 239.9 | 9.1 | 60.7 | 14.0 |
| 3 −2 4 | 1.5088 | 61.40 | 2 | 250.0 | 9.7 | 64.6 | 15.7 |
| −2 3 6 | 1.5022 | 61.70 | 2 | 128.7 | 2.5 | 35.8 | 4.8 |
| 3 1 −8 | 1.4679 | 63.31 | 2 | 143.5 | 3.0 | 38.4 | 5.3 |
| 3 1 8 | 1.4546 | 63.95 | 2 | 181.9 | 4.7 | 48.2 | 8.2 |
| −3 1 8 | 1.4540 | 63.98 | 2 | 176.8 | 4.4 | 43.2 | 6.6 |
| 3 −1 8 | 1.4369 | 64.84 | 2 | 161.5 | 3.6 | 38.9 | 5.2 |
| 2 0 −12 | 1.4362 | 64.87 | 2 | 103.4 | 1.5 | 43.0 | 6.4 |
| 2 −2 10 | 1.4299 | 65.19 | 2 | 66.3 | 0.6 | 36.4 | 4.6 |
| 2 0 12 | 1.4217 | 65.62 | 2 | 99.8 | 1.3 | 41.8 | 6.0 |
| 2 4 0 | 1.4108 | 66.19 | 2 | 162.6 | 3.5 | 39.2 | 5.2 |
| −1 2 13 | 1.3462 | 69.81 | 2 | 157.3 | 2.9 | 36.9 | 4.3 |

### Limits

As a test, six supercells were drawn from the harmonic phonons' own distribution of displacements, with zero-point motion. This is the rms force that the harmonic constants miss in them, as a share of the whole, at the first of 100, 300 and 600 K where it passes 40%. The test's supercell is smaller than the phonons', and has harmonic constants of its own. A large share need not shift an element's mean frequency much.

| T (K) | All atoms of S58 | F | Si | S | Cu | Ce |
| --- | --- | --- | --- | --- | --- | --- |
| 600 | 37% | 41% | 31% | 36% | 44% | 48% |

Texture, absorption, anomalous scattering and diffuse scattering are left out. The neutron pattern is the nuclei's alone, with no magnetic lines. For Ce in S58 48% of the rms force isn't harmonic at 600 K, so that element's motion is rough from there. No separate long-range electric term is added to the phonons, so the splitting of longitudinal from transverse optical modes is missing at Γ and rough near it.

DFT did not finish relaxing S58, so its peaks' angles, and their shifts in the learned potential's cell, are for a cell that isn't at DFT's minimum.

## Local structure and the atoms' vibrations of polymorph S58

The phonons here are calculated in the learned interatomic potential that was used for the structure search.

Total scattering and X-ray absorption fine structure see distances between atoms, blurred by vibration. Neighbours tend to move together, so the blur is less than their separate motions would give. For two atoms joined by the unit vector d, the mean square relative displacement is σ² = d·U₁·d + d·U₂·d − 2⟨(d·u₁)(d·u₂)⟩, where U is an atom's own mean square displacement and the last term is summed over all the phonons with their phases.

### Polymorph S58

The phonons are the learned potential's, from a supercell of 1856 atoms and a mesh of 12×12×4 wave vectors. Distances are those of its static structure, with no thermal expansion.

#### Near contacts

Each row is a set of contacts that symmetry makes equal, in the first shell of its two elements. Two elements are listed if their shortest distance is within 1.25 times the larger of their nearest-neighbour distances. A shell ends at the widest gap in their distances that begins within 1.35 times the shortest. σ² is in Å². The last column is the share of the two atoms' separate motion at 300 K that their moving together removes.

| Pair | Length (Å) | In the primitive cell | σ² at 20 K | σ² at 100 K | σ² at 200 K | σ² at 300 K | σ² at 450 K | σ² at 600 K | Correlation |
| --- | --- | --- | --- | --- | --- | --- | --- | --- | --- |
| Si–F | 1.586 | 1 | 0.0017 | 0.0017 | 0.0017 | 0.0018 | 0.0019 | 0.0022 | 92% |
| Si–F | 1.587 | 1 | 0.0017 | 0.0017 | 0.0017 | 0.0018 | 0.0019 | 0.0022 | 92% |
| Cu–F | 2.703 | 1 | 0.0082 | 0.0136 | 0.0238 | 0.0347 | 0.0513 | 0.0681 | 23% |
| Cu–F | 2.795 | 1 | 0.0088 | 0.0157 | 0.0281 | 0.0411 | 0.0609 | 0.0808 | 15% |
| Cu–F | 3.212 | 1 | 0.0087 | 0.0140 | 0.0244 | 0.0355 | 0.0524 | 0.0695 | 27% |
| Cu–F | 3.245 | 1 | 0.0088 | 0.0143 | 0.0251 | 0.0365 | 0.0540 | 0.0716 | 23% |
| Si–S | 2.070 | 1 | 0.0020 | 0.0020 | 0.0021 | 0.0023 | 0.0028 | 0.0035 | 89% |
| Si–S | 2.075 | 1 | 0.0020 | 0.0020 | 0.0021 | 0.0023 | 0.0029 | 0.0035 | 89% |
| Si–S | 2.084 | 1 | 0.0020 | 0.0021 | 0.0022 | 0.0025 | 0.0031 | 0.0038 | 87% |
| Si–S | 2.085 | 1 | 0.0021 | 0.0021 | 0.0022 | 0.0025 | 0.0031 | 0.0038 | 89% |
| Si–S | 2.086 | 1 | 0.0020 | 0.0021 | 0.0022 | 0.0025 | 0.0031 | 0.0038 | 90% |
| Si–S | 2.089 | 1 | 0.0021 | 0.0021 | 0.0022 | 0.0025 | 0.0031 | 0.0038 | 88% |
| Si–S | 2.091 | 1 | 0.0021 | 0.0021 | 0.0022 | 0.0025 | 0.0032 | 0.0039 | 87% |
| Si–S | 2.093 | 1 | 0.0021 | 0.0021 | 0.0022 | 0.0025 | 0.0032 | 0.0039 | 90% |
| Si–S | 2.094 | 1 | 0.0021 | 0.0021 | 0.0022 | 0.0025 | 0.0032 | 0.0039 | 88% |
| Si–S | 2.096 | 1 | 0.0021 | 0.0021 | 0.0023 | 0.0026 | 0.0032 | 0.0039 | 91% |
| Si–S | 2.097 | 1 | 0.0021 | 0.0021 | 0.0023 | 0.0026 | 0.0032 | 0.0040 | 87% |
| Si–S | 2.098 | 1 | 0.0021 | 0.0021 | 0.0023 | 0.0026 | 0.0032 | 0.0039 | 92% |
| Si–S | 2.100 | 1 | 0.0021 | 0.0021 | 0.0022 | 0.0025 | 0.0031 | 0.0038 | 88% |
| Si–S | 2.101 | 1 | 0.0021 | 0.0021 | 0.0022 | 0.0025 | 0.0031 | 0.0038 | 88% |
| Si–S | 2.104 | 1 | 0.0021 | 0.0022 | 0.0023 | 0.0026 | 0.0033 | 0.0040 | 89% |
| Si–S | 2.108 | 1 | 0.0021 | 0.0022 | 0.0023 | 0.0026 | 0.0033 | 0.0041 | 89% |
| Si–S | 2.126 | 1 | 0.0022 | 0.0022 | 0.0023 | 0.0027 | 0.0034 | 0.0042 | 88% |
| Si–S | 2.127 | 1 | 0.0022 | 0.0022 | 0.0024 | 0.0027 | 0.0034 | 0.0042 | 88% |
| Si–S | 2.155 | 1 | 0.0023 | 0.0023 | 0.0025 | 0.0029 | 0.0037 | 0.0046 | 83% |
| Si–S | 2.160 | 1 | 0.0023 | 0.0023 | 0.0025 | 0.0029 | 0.0037 | 0.0047 | 83% |
| Si–S | 2.193 | 1 | 0.0025 | 0.0026 | 0.0029 | 0.0035 | 0.0045 | 0.0057 | 83% |
| Si–S | 2.195 | 1 | 0.0026 | 0.0026 | 0.0029 | 0.0035 | 0.0046 | 0.0058 | 83% |
| Ce–Si | 3.482 | 1 | 0.0028 | 0.0036 | 0.0055 | 0.0076 | 0.0110 | 0.0145 | 69% |
| Ce–Si | 3.491 | 1 | 0.0028 | 0.0036 | 0.0054 | 0.0076 | 0.0110 | 0.0144 | 69% |
| Ce–Si | 3.639 | 1 | 0.0029 | 0.0038 | 0.0060 | 0.0084 | 0.0121 | 0.0160 | 61% |
| Ce–Si | 3.641 | 1 | 0.0029 | 0.0038 | 0.0059 | 0.0082 | 0.0119 | 0.0157 | 60% |
| Ce–Si | 3.677 | 1 | 0.0032 | 0.0046 | 0.0076 | 0.0107 | 0.0157 | 0.0207 | 61% |
| Ce–Si | 3.699 | 1 | 0.0033 | 0.0049 | 0.0081 | 0.0115 | 0.0169 | 0.0223 | 59% |
| Ce–Si | 3.884 | 1 | 0.0035 | 0.0067 | 0.0117 | 0.0170 | 0.0250 | 0.0331 | 32% |
| Ce–Si | 3.931 | 1 | 0.0042 | 0.0085 | 0.0152 | 0.0222 | 0.0328 | 0.0435 | 26% |
| Ce–Si | 3.980 | 1 | 0.0035 | 0.0063 | 0.0110 | 0.0159 | 0.0234 | 0.0310 | 36% |
| Ce–Si | 3.988 | 1 | 0.0035 | 0.0058 | 0.0098 | 0.0140 | 0.0206 | 0.0272 | 43% |
| Ce–Si | 4.009 | 1 | 0.0042 | 0.0084 | 0.0150 | 0.0218 | 0.0323 | 0.0428 | 29% |
| Ce–Si | 4.037 | 1 | 0.0040 | 0.0077 | 0.0136 | 0.0199 | 0.0294 | 0.0389 | 31% |
| Ce–Si | 4.054 | 1 | 0.0041 | 0.0082 | 0.0146 | 0.0213 | 0.0315 | 0.0418 | 29% |
| Ce–Si | 4.058 | 1 | 0.0038 | 0.0071 | 0.0124 | 0.0179 | 0.0265 | 0.0351 | 29% |
| Cu–S | 2.235 | 1 | 0.0028 | 0.0032 | 0.0044 | 0.0059 | 0.0084 | 0.0110 | 82% |
| Cu–S | 2.237 | 1 | 0.0028 | 0.0030 | 0.0039 | 0.0052 | 0.0073 | 0.0095 | 86% |
| Cu–S | 2.237 | 1 | 0.0028 | 0.0030 | 0.0039 | 0.0051 | 0.0071 | 0.0092 | 89% |
| Cu–S | 2.242 | 1 | 0.0028 | 0.0031 | 0.0042 | 0.0056 | 0.0079 | 0.0104 | 81% |
| Cu–S | 2.276 | 1 | 0.0030 | 0.0033 | 0.0045 | 0.0060 | 0.0084 | 0.0110 | 85% |
| Cu–S | 2.293 | 1 | 0.0032 | 0.0036 | 0.0050 | 0.0068 | 0.0097 | 0.0126 | 77% |
| Ce–S | 2.789 | 1 | 0.0024 | 0.0027 | 0.0037 | 0.0049 | 0.0070 | 0.0091 | 78% |
| Ce–S | 2.799 | 1 | 0.0024 | 0.0028 | 0.0038 | 0.0051 | 0.0073 | 0.0095 | 78% |
| Ce–S | 2.836 | 1 | 0.0027 | 0.0032 | 0.0047 | 0.0064 | 0.0093 | 0.0121 | 69% |
| Ce–S | 2.838 | 1 | 0.0027 | 0.0032 | 0.0045 | 0.0062 | 0.0089 | 0.0117 | 71% |
| Ce–S | 2.897 | 1 | 0.0032 | 0.0038 | 0.0057 | 0.0080 | 0.0116 | 0.0152 | 73% |
| Ce–S | 2.899 | 1 | 0.0031 | 0.0037 | 0.0056 | 0.0077 | 0.0112 | 0.0147 | 75% |
| Ce–S | 2.930 | 1 | 0.0034 | 0.0042 | 0.0063 | 0.0089 | 0.0130 | 0.0171 | 71% |
| Ce–S | 2.941 | 1 | 0.0035 | 0.0043 | 0.0067 | 0.0094 | 0.0136 | 0.0180 | 73% |
| Ce–S | 2.943 | 1 | 0.0032 | 0.0039 | 0.0059 | 0.0082 | 0.0119 | 0.0157 | 68% |
| Ce–S | 2.946 | 1 | 0.0037 | 0.0052 | 0.0084 | 0.0120 | 0.0176 | 0.0233 | 69% |
| Ce–S | 2.956 | 1 | 0.0035 | 0.0043 | 0.0066 | 0.0093 | 0.0136 | 0.0179 | 66% |
| Ce–S | 2.984 | 1 | 0.0036 | 0.0051 | 0.0082 | 0.0117 | 0.0172 | 0.0227 | 53% |
| Ce–S | 2.987 | 1 | 0.0043 | 0.0064 | 0.0108 | 0.0155 | 0.0229 | 0.0303 | 60% |
| Ce–S | 2.988 | 1 | 0.0036 | 0.0046 | 0.0072 | 0.0102 | 0.0149 | 0.0197 | 67% |
| Ce–S | 2.989 | 1 | 0.0036 | 0.0052 | 0.0085 | 0.0122 | 0.0179 | 0.0236 | 51% |
| Ce–S | 3.002 | 1 | 0.0039 | 0.0052 | 0.0084 | 0.0119 | 0.0175 | 0.0231 | 66% |
| Ce–S | 3.007 | 1 | 0.0039 | 0.0057 | 0.0094 | 0.0135 | 0.0198 | 0.0261 | 58% |
| Ce–S | 3.021 | 1 | 0.0040 | 0.0061 | 0.0101 | 0.0146 | 0.0215 | 0.0284 | 56% |
| Ce–S | 3.031 | 1 | 0.0039 | 0.0057 | 0.0094 | 0.0135 | 0.0198 | 0.0262 | 48% |
| Ce–S | 3.031 | 1 | 0.0040 | 0.0059 | 0.0099 | 0.0142 | 0.0208 | 0.0276 | 45% |
| Ce–S | 3.041 | 1 | 0.0038 | 0.0055 | 0.0091 | 0.0130 | 0.0191 | 0.0253 | 53% |
| Ce–S | 3.047 | 1 | 0.0040 | 0.0059 | 0.0099 | 0.0142 | 0.0209 | 0.0277 | 48% |
| Ce–S | 3.135 | 1 | 0.0040 | 0.0066 | 0.0113 | 0.0163 | 0.0241 | 0.0319 | 33% |
| Ce–S | 3.149 | 1 | 0.0040 | 0.0065 | 0.0112 | 0.0162 | 0.0239 | 0.0317 | 35% |
| Ce–S | 3.187 | 1 | 0.0047 | 0.0087 | 0.0154 | 0.0225 | 0.0334 | 0.0443 | 40% |
| Ce–S | 3.209 | 1 | 0.0045 | 0.0080 | 0.0141 | 0.0205 | 0.0303 | 0.0403 | 25% |
| Ce–S | 3.213 | 1 | 0.0047 | 0.0083 | 0.0148 | 0.0215 | 0.0319 | 0.0423 | 25% |
| Ce–S | 3.277 | 1 | 0.0053 | 0.0110 | 0.0201 | 0.0296 | 0.0440 | 0.0585 | 11% |
| Ce–S | 3.284 | 1 | 0.0050 | 0.0102 | 0.0186 | 0.0272 | 0.0404 | 0.0537 | 12% |
| Ce–S | 3.338 | 1 | 0.0065 | 0.0157 | 0.0295 | 0.0437 | 0.0651 | 0.0865 | −1% |
| Ce–S | 3.338 | 1 | 0.0050 | 0.0098 | 0.0177 | 0.0259 | 0.0384 | 0.0511 | 6% |
| Ce–S | 3.365 | 1 | 0.0049 | 0.0098 | 0.0178 | 0.0261 | 0.0387 | 0.0514 | 9% |
| Ce–S | 3.433 | 1 | 0.0086 | 0.0218 | 0.0414 | 0.0615 | 0.0918 | 0.1222 | −17% |
| Ce–S | 3.591 | 1 | 0.0082 | 0.0197 | 0.0373 | 0.0553 | 0.0825 | 0.1098 | −17% |
| Ce–S | 3.614 | 1 | 0.0068 | 0.0160 | 0.0300 | 0.0444 | 0.0661 | 0.0880 | −2% |
| Ce–S | 3.660 | 1 | 0.0082 | 0.0203 | 0.0386 | 0.0572 | 0.0854 | 0.1137 | −11% |
| Ce–Cu | 3.440 | 1 | 0.0038 | 0.0075 | 0.0136 | 0.0201 | 0.0299 | 0.0397 | 28% |
| Ce–Cu | 3.856 | 1 | 0.0048 | 0.0112 | 0.0211 | 0.0313 | 0.0467 | 0.0621 | 16% |

Where a shell is narrow, a measurement sees its thermal σ² and the static variance of its lengths added together. By kind, and split at any gap of over 0.2 Å, these are:

| Pair | Contacts in the primitive cell | Mean length (Å) | Static variance (Å²) | Thermal σ² at 20 K (Å²) | At 300 K | Range of lengths (Å) | Range of σ² at 300 K |
| --- | --- | --- | --- | --- | --- | --- | --- |
| Si–F | 2 | 1.587 | 0.0000 | 0.0017 | 0.0018 | 1.586 to 1.587 | 0.0018 to 0.0018 |
| Cu–F from 2.70 Å | 2 | 2.749 | 0.0021 | 0.0085 | 0.0379 | 2.703 to 2.795 | 0.0347 to 0.0411 |
| Cu–F from 3.21 Å | 2 | 3.229 | 0.0003 | 0.0088 | 0.0360 | 3.212 to 3.245 | 0.0355 to 0.0365 |
| Si–S | 22 | 2.110 | 0.0012 | 0.0022 | 0.0026 | 2.070 to 2.195 | 0.0023 to 0.0035 |
| Ce–Si | 14 | 3.826 | 0.0419 | 0.0035 | 0.0146 | 3.482 to 4.058 | 0.0076 to 0.0222 |
| Cu–S | 6 | 2.253 | 0.0005 | 0.0029 | 0.0058 | 2.235 to 2.293 | 0.0051 to 0.0068 |
| Ce–S | 36 | 3.103 | 0.0510 | 0.0043 | 0.0194 | 2.789 to 3.660 | 0.0049 to 0.0615 |
| Ce–Cu from 3.44 Å | 1 | 3.440 | 0.0000 | 0.0038 | 0.0201 | 3.440 to 3.440 | 0.0201 to 0.0201 |
| Ce–Cu from 3.86 Å | 1 | 3.856 | 0.0000 | 0.0048 | 0.0313 | 3.856 to 3.856 | 0.0313 to 0.0313 |

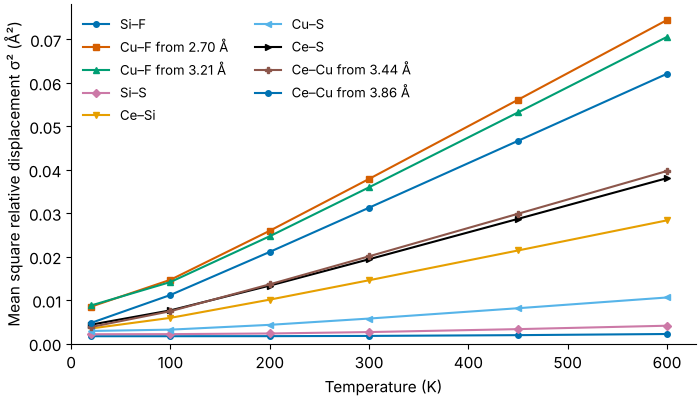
The mean σ² of each kind of near contact in S58. A stiff bond has a small value that rises slowly.

#### Pair distribution

Every pair within 13.5 Å adds a Gaussian of variance σ² at its distance. With ρᵢⱼ(r) the pairs of two elements per Å and per atom, each counted from both of its atoms, ρ the atoms per Å³ and w an element's weight, G(r) = Σ wᵢ·wⱼ·ρᵢⱼ(r)/(⟨w⟩²·r) − 4πr·ρ. Here ρ = 1/21.827. For X-rays w is taken as the atomic number, and for neutrons it is the natural element's scattering length in pymatgen's table. At 300 K, in 1/Å²:

| r (Å) | X-rays | neutrons |
| --- | --- | --- |
| 1.20 | −0.69 | −0.69 |
| 1.30 | −0.75 | −0.75 |
| 1.40 | −0.81 | −0.81 |
| 1.50 | −0.84 | −0.71 |
| 1.60 | −0.72 | 0.21 |
| 1.70 | −0.97 | −0.95 |
| 1.80 | −1.04 | −1.04 |
| 1.90 | −1.09 | −1.09 |
| 2.00 | −0.75 | −0.49 |
| 2.10 | 1.13 | 2.59 |
| 2.20 | 0.07 | 0.79 |
| 2.30 | −0.58 | −0.21 |
| 2.40 | −1.22 | −1.10 |
| 2.50 | −1.40 | −1.29 |
| 2.60 | −1.43 | −1.26 |
| 2.70 | −1.03 | −1.06 |
| 2.80 | 0.30 | −0.45 |
| 2.90 | 1.47 | 0.22 |
| 3.00 | 1.73 | 0.74 |
| 3.10 | 0.89 | 0.41 |
| 3.20 | 0.34 | 0.15 |
| 3.30 | 0.64 | 0.78 |
| 3.40 | 0.90 | 1.20 |
| 3.50 | 0.75 | 1.00 |
| 3.60 | 0.54 | 0.77 |
| 3.70 | 0.06 | 0.33 |
| 3.80 | −0.42 | −0.12 |
| 3.90 | −0.59 | −0.30 |
| 4.00 | −0.70 | −0.39 |
| 4.10 | −0.94 | −0.56 |
| 4.20 | −1.14 | −0.74 |
| 4.30 | −1.19 | −0.87 |
| 4.40 | −1.05 | −0.87 |
| 4.50 | −0.69 | −0.66 |
| 4.60 | −0.13 | −0.31 |
| 4.70 | 0.56 | 0.06 |
| 4.80 | 1.25 | 0.33 |
| 4.90 | 1.43 | 0.35 |
| 5.00 | 0.81 | 0.04 |
| 5.10 | 0.00 | −0.22 |
| 5.20 | −0.24 | −0.13 |
| 5.30 | 0.20 | 0.30 |
| 5.40 | 0.94 | 0.87 |
| 5.50 | 1.31 | 1.05 |
| 5.60 | 0.93 | 0.61 |
| 5.70 | 0.12 | 0.01 |
| 5.80 | −0.50 | −0.35 |
| 5.90 | −0.72 | −0.41 |
| 6.00 | −0.57 | −0.22 |
| 6.10 | −0.14 | 0.16 |
| 6.20 | 0.48 | 0.62 |
| 6.30 | 1.05 | 0.98 |
| 6.40 | 1.09 | 0.90 |
| 6.50 | 0.53 | 0.39 |
| 6.60 | −0.16 | −0.12 |
| 6.70 | −0.66 | −0.39 |
| 6.80 | −0.86 | −0.43 |
| 6.90 | −0.81 | −0.35 |
| 7.00 | −0.70 | −0.30 |
| 7.10 | −0.67 | −0.33 |
| 7.20 | −0.74 | −0.38 |
| 7.30 | −0.82 | −0.42 |
| 7.40 | −0.83 | −0.41 |
| 7.50 | −0.80 | −0.42 |
| 7.60 | −0.76 | −0.48 |
| 7.70 | −0.62 | −0.57 |
| 7.80 | −0.37 | −0.55 |
| 7.90 | −0.15 | −0.43 |
| 8.00 | 0.07 | −0.22 |

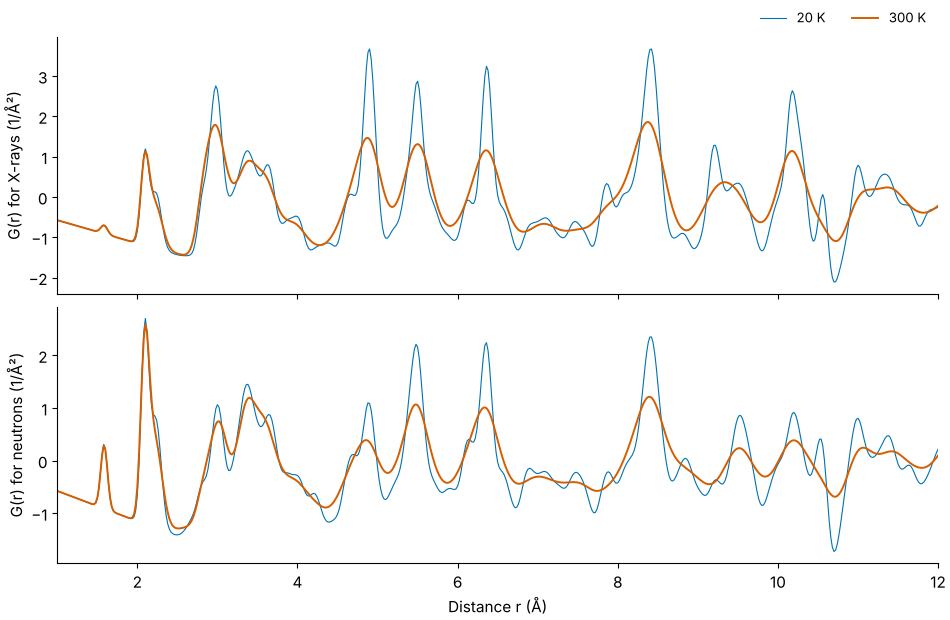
The reduced pair distribution function of S58 at 20 and 300 K, weighted for X-rays and for neutrons. The peaks' widths come from harmonic vibration alone, with no instrument's blur.

#### Kinetic energies and isotopes

An atom's kinetic energy K is half of its share of every mode's energy, and its mean force constant is its mass times its mean square angular frequency. K exceeds the classical 3kT/2 by an amount that, when hot, goes as the force constant over the mass, so among one element's sites the stiffest draws the heavy isotopes most. Modes too soft to count elsewhere are given their classical energy here. For a nominal isotope one unit heavier than the element's mean mass m, whether or not it has one, ln β = (K/kT − 3/2)/(m + 1), to first order in the mass. For the first site below at 300 K that is (49.899/25.852 − 1.5)/(19.00 + 1) = 21.51×10⁻³. Between two phases at equilibrium the difference of their 1000 ln β is the vibrational part of the fractionation, per thousand. In the heaviest elements the nucleus's size matters more.

| Element | Atoms | Nearest neighbour (Å) | K at 20 K (meV) | K at 300 K | K at 600 K | Force constant (N/m) | 1000 ln β at 300 K | At 600 K |
| --- | --- | --- | --- | --- | --- | --- | --- | --- |
| F | 1 | 1.587 | 29.675 | 49.899 | 83.910 | 203 | 21.51 | 6.14 |
| F | 1 | 1.586 | 29.616 | 49.916 | 83.927 | 203 | 21.54 | 6.16 |
| Si | 1 | 2.089 | 36.898 | 51.690 | 84.489 | 317 | 17.17 | 4.61 |
| Si | 1 | 1.587 | 42.584 | 56.315 | 87.362 | 457 | 23.32 | 6.52 |
| Si | 1 | 2.084 | 38.278 | 52.615 | 85.021 | 342 | 18.40 | 4.96 |
| Si | 1 | 2.085 | 36.906 | 51.703 | 84.496 | 317 | 17.19 | 4.61 |
| Si | 1 | 1.586 | 42.595 | 56.329 | 87.375 | 458 | 23.34 | 6.53 |
| Si | 1 | 2.091 | 38.107 | 52.508 | 84.959 | 339 | 18.26 | 4.92 |
| S | 1 | 2.155 | 24.668 | 45.266 | 80.956 | 176 | 7.59 | 1.99 |
| S | 1 | 2.070 | 23.912 | 45.092 | 80.884 | 173 | 7.39 | 1.95 |
| S | 1 | 2.094 | 23.528 | 44.505 | 80.555 | 155 | 6.70 | 1.75 |
| S | 1 | 2.101 | 25.199 | 46.016 | 81.395 | 199 | 8.47 | 2.25 |
| S | 1 | 2.093 | 23.422 | 44.538 | 80.573 | 156 | 6.74 | 1.77 |
| S | 1 | 2.089 | 24.387 | 44.916 | 80.770 | 166 | 7.18 | 1.88 |
| S | 1 | 2.096 | 23.050 | 44.829 | 80.729 | 164 | 7.08 | 1.86 |
| S | 1 | 2.091 | 23.081 | 44.386 | 80.498 | 152 | 6.56 | 1.72 |
| S | 1 | 2.104 | 24.362 | 44.765 | 80.683 | 161 | 7.01 | 1.83 |
| S | 1 | 2.160 | 24.402 | 45.173 | 80.907 | 173 | 7.48 | 1.96 |
| S | 1 | 2.075 | 24.371 | 45.125 | 80.897 | 173 | 7.43 | 1.95 |
| S | 1 | 2.097 | 23.161 | 44.366 | 80.483 | 151 | 6.54 | 1.71 |
| S | 1 | 2.085 | 24.022 | 44.833 | 80.730 | 164 | 7.08 | 1.86 |
| S | 1 | 2.086 | 23.393 | 44.557 | 80.588 | 157 | 6.76 | 1.77 |
| S | 1 | 2.098 | 23.115 | 44.863 | 80.748 | 165 | 7.12 | 1.87 |
| S | 1 | 2.100 | 25.139 | 46.016 | 81.396 | 199 | 8.47 | 2.25 |
| S | 1 | 2.084 | 23.426 | 44.534 | 80.579 | 156 | 6.74 | 1.77 |
| S | 1 | 2.108 | 24.239 | 44.728 | 80.663 | 160 | 6.96 | 1.82 |
| Cu | 1 | 2.235 | 11.151 | 40.267 | 78.313 | 77 | 0.89 | 0.23 |
| Cu | 1 | 2.237 | 11.475 | 40.365 | 78.364 | 82 | 0.95 | 0.24 |
| Ce | 1 | 2.789 | 8.642 | 39.656 | 78.001 | 99 | 0.24 | 0.06 |
| Ce | 1 | 2.838 | 8.945 | 39.665 | 78.004 | 100 | 0.24 | 0.06 |
| Ce | 1 | 2.799 | 8.586 | 39.639 | 77.992 | 97 | 0.24 | 0.06 |
| Ce | 1 | 2.836 | 8.768 | 39.624 | 77.984 | 95 | 0.23 | 0.06 |

### Limits

As a test, six supercells were drawn from the harmonic phonons' own distribution of displacements, with zero-point motion. This is the rms force that the harmonic constants miss in them, as a share of the whole, at the first of 100, 300 and 600 K where it passes 40%. The test's supercell is smaller than the phonons', and has harmonic constants of its own. A large share need not shift an element's mean frequency much.

| T (K) | All atoms of S58 | F | Si | S | Cu | Ce |
| --- | --- | --- | --- | --- | --- | --- |
| 600 | 37% | 41% | 31% | 36% | 44% | 48% |

The motion is harmonic, so the peaks are symmetric. These values have no error bar of their own. The potential has no spins, so magnetic order, its heat capacity and its coupling to the lattice are left out. For Ce in S58 48% of the rms force isn't harmonic at 600 K, so that element's motion is rough from there. No separate long-range electric term is added to the phonons, so the splitting of longitudinal from transverse optical modes is missing at Γ and rough near it. A shell ends at the widest gap in its distances that begins within 1.35 times the shortest. For loose contacts a small change of structure can move that end far, so their counts and means can't be compared between polymorphs. The Cu–F contacts stop at 3.245 Å, and the next is at 5.847 Å.

## Optical properties of Ce2CuSi3S9F in polymorph S58

It is one ordered structure, in space group P1.

#### Set-up

The cell has 32 atoms, and these vectors in Å, which fix the axes x, y and z and all fractional coordinates: a₁ = (5.5373, 0.0084, -0.0018); a₂ = (0.0680, 6.4235, -0.0033); a₃ = (0.0471, 0.4474, 19.9295). The ground state is that of r²SCAN+rVV10 in VASP, at 600 eV on a 3×3×1 mesh, with 216 valence electrons. A Hubbard U − J of 6.3 eV on the f shell of Ce is added, as calculated in VASP for this composition, from linear response, and the structure is kept as it was relaxed, without a U and with the relaxation's own spins. The spins are in the lowest collinear order that was found for a cell of 32 atoms, with opposed sublattices.

```
       N       E                     dE             d eps       ncg     rms          rms(c)
DAV:   1    -0.385659635639E+03   -0.38566E+03   -0.11074E-03  4545   0.932E-02    0.217E-02
DAV:   2    -0.385659639403E+03   -0.37638E-05   -0.39665E-05  3195   0.253E-02    0.195E-02
DAV:   3    -0.385659641030E+03   -0.16271E-05   -0.10559E-05  2400   0.273E-02    0.138E-02
DAV:   4    -0.385659643383E+03   -0.23526E-05   -0.10240E-05  2370   0.140E-02    0.131E-02
DAV:   5    -0.385659643916E+03   -0.53343E-06   -0.61782E-06  2355   0.191E-02
   1 F= -.38565964E+03 E0= -.38565964E+03  d E =-.110809E-20  mag=    -0.0000
```

Its density was then held while many empty bands were found on other meshes. ε₂ is the sum of the squared dipoles of all the vertical transitions at each energy, broadened by Gaussians of 0.1 eV, since tetrahedra need too much memory in so large a cell. This treats electrons and holes as independent, so it has no excitons, no local fields and no transitions that need a phonon. These are the optical run's main settings.

```
ENCUT = 600
NBANDS = 312
ISMEAR = 0
SIGMA = 0.1
ISPIN = 2
LDAU = True
LDAUL = -1 -1 -1 -1 3
LDAUU = 0.0 0.0 0.0 0.0 6.3
METAGGA = R2SCAN
LUSE_VDW = True
BPARAM = 11.95
CPARAM = 0.0093
ICHARG = 11
LOPTICS = True
OMEGAMAX = 120
NEDOS = 12001
CSHIFT = 1e-06
```

#### Convergence

On the 4×3×1 mesh VASP's real part begins with the static tensor:

```
  frequency dependent      REAL DIELECTRIC FUNCTION (independent particle, no local field effects) density-density
     E(ev)        X           Y           Z
    0.000000    5.571644    6.390873    6.075521
```

On the 5×4×2 mesh VASP's real part begins with the static tensor:

```
  frequency dependent      REAL DIELECTRIC FUNCTION (independent particle, no local field effects) density-density
     E(ev)        X           Y           Z
    0.000000    5.586525    6.285187    6.065141
```

| Mesh | Distinct points | Bands | Complete to (eV) | Least direct gap (eV) | ε₁(0) along x | Along y | Along z | Mean |
| --- | --- | --- | --- | --- | --- | --- | --- | --- |
| 4×3×1 | 7 | 330 | 20.5 | 2.208 | 5.571 | 6.390 | 6.075 | 6.012 |
| 5×4×2 | 22 | 360 | 22.6 | 2.215 | 5.586 | 6.284 | 6.064 | 5.978 |

A run is complete up to its top band's lowest level, measured from the valence top. VASP rounds the number of bands up to suit its processors, so two meshes can have unlike numbers. The finer mesh is the one used from here on. As a check, the static limit was also summed directly from the dipoles at the mesh's points, as ε = 1 + (8π e²/V) Σ w r²/ΔE, where r² is the squared dipole as a mean over x, y and z, with e² = 14.400 eV Å, V = 708.86 Å³ and w each point's weight with its spins. That gives 5.978, against 5.979 from VASP. Up to 18 eV, where both runs are complete, this sum is 5.872 on the coarser mesh and 5.832 on the finer. The table shows how this sum and the oscillator strengths build up with the transitions' energy.

| Up to (eV) | ε₁(0) so far | Electrons' worth of strength |
| --- | --- | --- |
| 3 | 1.172 | 0.65 |
| 4 | 1.666 | 3.83 |
| 5 | 2.435 | 11.98 |
| 6 | 3.281 | 25.09 |
| 7 | 3.989 | 40.43 |
| 8 | 4.528 | 55.98 |
| 9 | 4.931 | 70.85 |
| 10 | 5.215 | 83.95 |
| 12 | 5.550 | 104.41 |
| 14 | 5.715 | 118.44 |
| 16 | 5.790 | 127.10 |
| 18 | 5.832 | 133.21 |
| 20 | 5.856 | 137.56 |
| 22 | 5.913 | 150.79 |
| 24 | 5.951 | 160.83 |
| 26 | 5.963 | 164.85 |
| 28 | 5.970 | 167.19 |
| 30 | 5.973 | 168.64 |
| all | 5.978 | 171.70 |

A complete set of bands would give about the cell's 216 electrons, so 44 are missing, all in transitions above 22.6 eV. One electron's strength at the energy ΔE adds (4π e² ħ²/mV)/ΔE² = 1.95 eV²/ΔE² to the static permittivity. So the permittivity here is too low, by at most 44 × 1.95/22.6² = 0.17, and by less as far as those transitions lie higher.

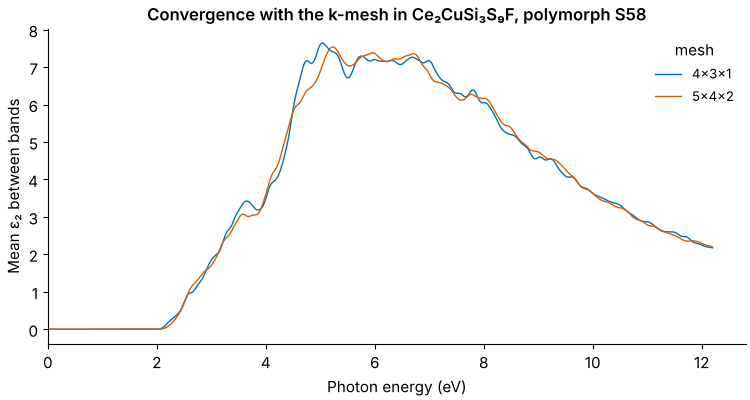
The mean ε₂ of transitions between bands on each k-mesh, as calculated, with no shift and no further smoothing.

#### The gap

The band edges were sought on the finer mesh and in a further run at the held density, at Γ and at the points where the band edges lay without a U. These are VASP's levels in eV round the gap, where the edges and the least direct gap lie.

```
 spin component 1
 k-point     4 :       0.0000    0.0000    0.0000
  band No.  band energies     occupation
    107       4.3136      1.00000
    108       4.4240      1.00000
    109       6.6862      0.00000
    110       6.7833      0.00000
 spin component 2
 k-point     1 :       0.4000    0.0000    0.0000
  band No.  band energies     occupation
    107       4.2889      1.00000
    108       4.3883      1.00000
    109       6.6029      0.00000
    110       6.7951      0.00000
```

So r²SCAN+rVV10+U has the valence top at Γ, spin 1 and the conduction bottom at (0.4, 0, 0), spin 2, and its gap is 6.6029 − 4.4240 = 2.179 eV. The least direct gap is 2.215 eV, at (0.4, 0, 0), spin 2.

A semilocal functional tends to make gaps too narrow, so the levels were calculated again in the hybrid HSE06, with no U. A gap needs fewer k-points than a spectrum does. It was run at 500 eV on a 3×2×1 mesh, with the points where the band edges lay without a U added at no weight where the mesh lacks them. r²SCAN+U was run first with the same settings and no rVV10, to give the starting orbitals and a gap to compare with.

```
 spin component 1
 k-point     1 :       0.0000    0.0000    0.0000
  band No.  band energies     occupation
    107       4.3408      1.00000
    108       4.4461      1.00000
    109       6.7213      0.00000
    110       6.8169      0.00000
 k-point     2 :       0.3333    0.0000    0.0000
  band No.  band energies     occupation
    107       4.3178      1.00000
    108       4.4162      1.00000
    109       6.6560      0.00000
    110       6.8581      0.00000
 k-point     3 :       0.0000    0.5000    0.0000
  band No.  band energies     occupation
    107       4.1098      1.00000
    108       4.2014      1.00000
    109       6.7995      0.00000
    110       6.9635      0.00000
 k-point     4 :       0.3333    0.5000    0.0000
  band No.  band energies     occupation
    107       4.1084      1.00000
    108       4.1518      1.00000
    109       6.8567      0.00000
    110       6.9507      0.00000
 k-point     5 :      -0.5000   -0.5000    0.0000
  band No.  band energies     occupation
    107       4.1173      1.00000
    108       4.1448      1.00000
    109       6.7653      0.00000
    110       6.8295      0.00000
 spin component 2
 k-point     1 :       0.0000    0.0000    0.0000
  band No.  band energies     occupation
    107       4.3456      1.00000
    108       4.4427      1.00000
    109       6.7113      0.00000
    110       6.7976      0.00000
 k-point     2 :       0.3333    0.0000    0.0000
  band No.  band energies     occupation
    107       4.3228      1.00000
    108       4.4121      1.00000
    109       6.6433      0.00000
    110       6.8534      0.00000
 k-point     3 :       0.0000    0.5000    0.0000
  band No.  band energies     occupation
    107       4.1125      1.00000
    108       4.2004      1.00000
    109       6.7954      0.00000
    110       6.8994      0.00000
 k-point     4 :       0.3333    0.5000    0.0000
  band No.  band energies     occupation
    107       4.1107      1.00000
    108       4.1499      1.00000
    109       6.7705      0.00000
    110       6.9501      0.00000
 k-point     5 :      -0.5000   -0.5000    0.0000
  band No.  band energies     occupation
    107       4.1190      1.00000
    108       4.1430      1.00000
    109       6.6742      0.00000
    110       6.8529      0.00000
```

Its gap is 6.6433 − 4.4461 = 2.197 eV, and its least direct gap among these few points 2.231 eV. The hybrid then took these settings and cycles.

```
ENCUT = 500
NBANDS = 160
ISPIN = 2
GGA = PE
LHFCALC = True
HFSCREEN = 0.20787
PRECFOCK = Fast
```

```
       N       E                     dE             d eps       ncg     rms          rms(c)
DAV:   1    -0.220484275420E+03   -0.22048E+03   -0.42676E+00  4064   0.157E+01    0.465E+00
DAV:   2    -0.220636977131E+03   -0.15270E+00   -0.16877E+00  3984   0.718E+00    0.416E+00
DAV:   3    -0.220643306961E+03   -0.63298E-02   -0.18065E-01  5552   0.214E+00    0.354E+00
DAV:   4    -0.220644414787E+03   -0.11078E-02   -0.36610E-02  5120   0.675E-01    0.272E+00
DAV:   5    -0.220643695992E+03    0.71880E-03   -0.47775E-03  4144   0.435E-01    0.200E+00
DAV:   6    -0.220643229691E+03    0.46630E-03   -0.84966E-04  3088   0.148E-01    0.149E+00
DAV:   7    -0.220643014353E+03    0.21534E-03   -0.45012E-04  2560   0.127E-01
   1 F= -.22064301E+03 E0= -.22064301E+03  d E =-.249738E-25  mag=     0.0000
```

These are its levels at every point that was run.

```
 spin component 1
 k-point     1 :       0.0000    0.0000    0.0000
  band No.  band energies     occupation
    107       3.6177      1.00000
    108       3.6841      1.00000
    109       6.8868      0.00000
    110       6.9980      0.00000
 k-point     2 :       0.3333    0.0000    0.0000
  band No.  band energies     occupation
    107       3.5898      1.00000
    108       3.6396      1.00000
    109       6.8396      0.00000
    110       6.9943      0.00000
 k-point     3 :       0.0000    0.5000    0.0000
  band No.  band energies     occupation
    107       3.3316      1.00000
    108       3.4485      1.00000
    109       6.9965      0.00000
    110       7.1034      0.00000
 k-point     4 :       0.3333    0.5000    0.0000
  band No.  band energies     occupation
    107       3.3535      1.00000
    108       3.3919      1.00000
    109       6.9910      0.00000
    110       7.0516      0.00000
 k-point     5 :      -0.5000   -0.5000    0.0000
  band No.  band energies     occupation
    107       3.3627      1.00000
    108       3.3951      1.00000
    109       6.9230      0.00000
    110       6.9414      0.00000
 spin component 2
 k-point     1 :       0.0000    0.0000    0.0000
  band No.  band energies     occupation
    107       3.6230      1.00000
    108       3.6773      1.00000
    109       6.8947      0.00000
    110       6.9929      0.00000
 k-point     2 :       0.3333    0.0000    0.0000
  band No.  band energies     occupation
    107       3.5936      1.00000
    108       3.6348      1.00000
    109       6.8199      0.00000
    110       6.9774      0.00000
 k-point     3 :       0.0000    0.5000    0.0000
  band No.  band energies     occupation
    107       3.3318      1.00000
    108       3.4479      1.00000
    109       6.9798      0.00000
    110       7.0646      0.00000
 k-point     4 :       0.3333    0.5000    0.0000
  band No.  band energies     occupation
    107       3.3499      1.00000
    108       3.3929      1.00000
    109       6.9163      0.00000
    110       7.1060      0.00000
 k-point     5 :      -0.5000   -0.5000    0.0000
  band No.  band energies     occupation
    107       3.3514      1.00000
    108       3.3987      1.00000
    109       6.8294      0.00000
    110       7.0042      0.00000
```

The valence top lies at Γ in spin 1 and the conduction bottom at (0.333, 0, 0) in spin 2, so the gap is 6.8199 − 3.6841 = 3.136 eV. Among these points the least direct gap is 3.185 eV, at (0.333, 0, 0). At the same settings the hybrid thus changes the gap by +0.939 eV. Those settings, with no rVV10, a lower cutoff and fewer points, take the gap from r²SCAN+rVV10+U's 2.179 to 2.197 eV, which no error bar here covers. Against the gap of the spectrum's own bands, HSE06's lies 3.1358 − 2.1789 = 0.9569 eV higher. Moving all their empty levels up by that puts their least direct gap at 2.215 + 0.957 = 3.17 eV.

These are the gaps within each spin, from the levels of those two runs.

| Spin | r²SCAN+U (eV) | HSE06 (eV) | Change |
| --- | --- | --- | --- |
| 1 | 2.210 | 3.156 | +0.946 |
| 2 | 2.200 | 3.143 | +0.943 |

For an error bar both were run again on a 2×2×1 mesh. First r²SCAN+U, then HSE06:

```
 spin component 1
 k-point     1 :       0.0000    0.0000    0.0000
  band No.  band energies     occupation
    107       4.3428      1.00000
    108       4.4447      1.00000
    109       6.7154      0.00000
    110       6.8165      0.00000
 spin component 2
 k-point     2 :       0.5000    0.0000    0.0000
  band No.  band energies     occupation
    107       4.3123      1.00000
    108       4.4067      1.00000
    109       6.6580      0.00000
    110       6.8083      0.00000
```

```
 spin component 1
 k-point     1 :       0.0000    0.0000    0.0000
  band No.  band energies     occupation
    107       3.6186      1.00000
    108       3.6853      1.00000
    109       6.8900      0.00000
    110       6.9634      0.00000
 spin component 2
 k-point     2 :       0.5000    0.0000    0.0000
  band No.  band energies     occupation
    107       3.5944      1.00000
    108       3.6300      1.00000
    109       6.8280      0.00000
    110       6.9434      0.00000
```

Here the gaps are 6.6580 − 4.4447 = 2.213 eV and 6.8280 − 3.6853 = 3.143 eV, so the hybrid's change is +0.929 eV. HSE06's gaps on the two meshes differ by |3.1358 − 3.1427| = 0.0069 eV.

Heavy atoms' orbitals make up part of the band edges, but the run with spin–orbit coupling gave no result, because the electrons didn't settle.

#### Which transitions are allowed

A transition's oscillator strength along an axis is f = ΔE |r|² / (ħ²/2m), with r the dipole between its two states, read from VASP's file WAVEDER. It is added up over degenerate levels, for one spin. ħ²/2m is 3.810 eV Å². Here and below, physical constants are CODATA's. V1 is the highest filled band and C1 the lowest empty one. Here a transition counts as allowed if f reaches 0.05 along some axis, as forbidden if it stays under 0.001, and as weak in between. These are the lowest at the points of the further run, among those from at most the 11 highest filled bands to at most the 7 lowest empty ones, with r²SCAN+rVV10+U's own energies.

At (0.4, 0, 0):

| ΔE (eV) | Spin | From | To | r² along x, y, z (Å²) | f along x | f along y | f along z | Kind |
| --- | --- | --- | --- | --- | --- | --- | --- | --- |
| 2.215 | 2 | V1 (Cu d 78% and S p 14%) | C1 (Ce d 61% and Si s 13%) | 0.0159, 0.0095, 0.0094 | 0.0092 | 0.0055 | 0.0054 | weak |
| 2.236 | 1 | V1 (Cu d 78% and S p 14%) | C1 (Ce d 61% and Si s 13%) | 0.0264, 0.0051, 0.0310 | 0.0155 | 0.0030 | 0.0182 | weak |
| 2.314 | 2 | V2 (Cu d 74% and S p 17%) | C1 (Ce d 61% and Si s 13%) | 0.0005, 0.0026, 0.0719 | 0.0003 | 0.0016 | 0.0437 | weak |
| 2.340 | 1 | V2 (Cu d 74% and S p 18%) | C1 (Ce d 61% and Si s 13%) | 0.0056, 0.0051, 0.0410 | 0.0034 | 0.0031 | 0.0252 | weak |
| 2.342 | 2 | V3 (Cu d 73% and S p 20%) | C1 (Ce d 61% and Si s 13%) | 0.0039, 0.0083, 0.0270 | 0.0024 | 0.0051 | 0.0166 | weak |
| 2.363 | 1 | V3 (Cu d 72% and S p 20%) | C1 (Ce d 61% and Si s 13%) | 0.0009, 0.0146, 0.0079 | 0.0005 | 0.0091 | 0.0049 | weak |
| 2.368 | 2 | V4 (Cu d 72% and S p 21%) | C1 (Ce d 61% and Si s 13%) | 0.0244, 0.0033, 0.0237 | 0.0152 | 0.0021 | 0.0147 | weak |
| 2.391 | 1 | V4 (Cu d 72% and S p 21%) | C1 (Ce d 61% and Si s 13%) | 0.0031, 0.0114, 0.0402 | 0.0019 | 0.0071 | 0.0252 | weak |
| 2.397 | 1 | V1 (Cu d 78% and S p 14%) | C2 (Ce d 59%, Si s 12% and S p 10%) | 0.0197, 0.0360, 0.2825 | 0.0124 | 0.0227 | 0.1777 | allowed |
| 2.407 | 2 | V1 (Cu d 78% and S p 14%) | C2 (Ce d 61% and Si s 11%) | 0.0053, 0.0260, 0.3032 | 0.0034 | 0.0164 | 0.1915 | allowed |
| 2.492 | 1 | V1 (Cu d 78% and S p 14%) | C3 (Ce d 62% and Si s 10%) | 0.0004, 0.0315, 0.0082 | 0.0003 | 0.0206 | 0.0054 | weak |
| 2.496 | 2 | V1 (Cu d 78% and S p 14%) | C3 (Ce d 62% and Si s 11%) | 0.0182, 0.0114, 0.0012 | 0.0119 | 0.0075 | 0.0008 | weak |

At (0, -0.5, 0):

| ΔE (eV) | Spin | From | To | r² along x, y, z (Å²) | f along x | f along y | f along z | Kind |
| --- | --- | --- | --- | --- | --- | --- | --- | --- |
| 2.561 | 2 | V1 (Cu d 76% and S p 16%) | C1 (Ce d 73%) | 0.0024, 0.0067, 0.0035 | 0.0016 | 0.0045 | 0.0023 | weak |
| 2.591 | 1 | V1 (Cu d 76% and S p 16%) | C1 (Ce d 70%) | 0.0006, 0.0009, 0.0018 | 0.0004 | 0.0006 | 0.0012 | weak |
| 2.649 | 2 | V2 (Cu d 79% and S p 14%) | C1 (Ce d 73%) | 0.0000, 0.0005, 0.0021 | 0.0000 | 0.0004 | 0.0014 | weak |
| 2.673 | 2 | V3 (Cu d 79% and S p 13%) | C1 (Ce d 73%) | 0.0089, 0.0000, 0.0083 | 0.0063 | 0.0000 | 0.0058 | weak |
| 2.685 | 1 | V2 (Cu d 79% and S p 14%) | C1 (Ce d 70%) | 0.0015, 0.0016, 0.0003 | 0.0011 | 0.0011 | 0.0002 | weak |
| 2.686 | 2 | V1 (Cu d 76% and S p 16%) | C2 (Ce d 75%) | 0.0002, 0.0001, 0.0334 | 0.0001 | 0.0001 | 0.0235 | weak |
| 2.707 | 1 | V3 (Cu d 79% and S p 13%) | C1 (Ce d 70%) | 0.0097, 0.0006, 0.0024 | 0.0069 | 0.0004 | 0.0017 | weak |
| 2.769 | 1 | V1 (Cu d 76% and S p 16%) | C2 (Ce d 83%) | 0.0005, 0.0071, 0.0024 | 0.0004 | 0.0052 | 0.0018 | weak |
| 2.775 | 2 | V2 (Cu d 79% and S p 14%) | C2 (Ce d 75%) | 0.0006, 0.0036, 0.0302 | 0.0005 | 0.0026 | 0.0220 | weak |
| 2.799 | 2 | V3 (Cu d 79% and S p 13%) | C2 (Ce d 75%) | 0.0027, 0.0025, 0.0149 | 0.0020 | 0.0019 | 0.0109 | weak |
| 2.807 | 1 | V1 (Cu d 76% and S p 16%) | C3 (Ce d 82%) | 0.0213, 0.0048, 0.0131 | 0.0157 | 0.0035 | 0.0096 | weak |
| 2.807 | 2 | V1 (Cu d 76% and S p 16%) | C3 (Ce d 80%) | 0.0011, 0.0072, 0.0000 | 0.0008 | 0.0053 | 0.0000 | weak |

At (-0.5, -0.5, 0):

| ΔE (eV) | Spin | From | To | r² along x, y, z (Å²) | f along x | f along y | f along z | Kind |
| --- | --- | --- | --- | --- | --- | --- | --- | --- |
| 2.521 | 2 | V1 (Cu d 78% and S p 14%) | C1 (Ce d 59% and Si s 16%) | 0.0098, 0.0373, 0.1033 | 0.0065 | 0.0247 | 0.0684 | allowed |
| 2.546 | 2 | V2 (Cu d 73% and S p 17%) | C1 (Ce d 59% and Si s 16%) | 0.0169, 0.0000, 0.0025 | 0.0113 | 0.0000 | 0.0017 | weak |
| 2.611 | 1 | V1 (Cu d 78% and S p 14%) | C1 (Ce d 55% and Si s 18%) | 0.0310, 0.0202, 0.0315 | 0.0213 | 0.0138 | 0.0216 | weak |
| 2.621 | 2 | V3 (Cu d 82% and S p 11%) | C1 (Ce d 59% and Si s 16%) | 0.0001, 0.0032, 0.0416 | 0.0000 | 0.0022 | 0.0286 | weak |
| 2.639 | 1 | V2 (Cu d 73% and S p 18%) | C1 (Ce d 55% and Si s 18%) | 0.0093, 0.0050, 0.0094 | 0.0065 | 0.0035 | 0.0065 | weak |
| 2.675 | 1 | V1 (Cu d 78% and S p 14%) | C2 (Ce d 55% and Si s 17%) | 0.0196, 0.0000, 0.0072 | 0.0138 | 0.0000 | 0.0051 | weak |
| 2.698 | 2 | V1 (Cu d 78% and S p 14%) | C2 (Ce d 54% and Si s 19%) | 0.0094, 0.0026, 0.0103 | 0.0066 | 0.0019 | 0.0073 | weak |
| 2.703 | 1 | V2 (Cu d 73% and S p 18%) | C2 (Ce d 55% and Si s 17%) | 0.0020, 0.0181, 0.0568 | 0.0014 | 0.0129 | 0.0403 | weak |
| 2.718 | 1 | V3 (Cu d 82% and S p 10%) | C1 (Ce d 55% and Si s 18%) | 0.0002, 0.0120, 0.0170 | 0.0001 | 0.0085 | 0.0121 | weak |
| 2.721 | 2 | V4 (Cu d 80% and S p 13%) | C1 (Ce d 59% and Si s 16%) | 0.0068, 0.0000, 0.0178 | 0.0049 | 0.0000 | 0.0127 | weak |
| 2.724 | 2 | V2 (Cu d 73% and S p 17%) | C2 (Ce d 54% and Si s 19%) | 0.0001, 0.0044, 0.0322 | 0.0001 | 0.0031 | 0.0230 | weak |
| 2.766 | 2 | V5 (Cu d 82% and S p 15%) | C1 (Ce d 59% and Si s 16%) | 0.0257, 0.0268, 0.0016 | 0.0187 | 0.0195 | 0.0012 | weak |

At Γ:

| ΔE (eV) | Spin | From | To | r² along x, y, z (Å²) | f along x | f along y | f along z | Kind |
| --- | --- | --- | --- | --- | --- | --- | --- | --- |
| 2.245 | 2 | V1 (Cu d 77% and S p 16%) | C1 (Ce d 56% and Si s 16%) | 0.0047, 0.0631, 0.1644 | 0.0028 | 0.0372 | 0.0969 | allowed |
| 2.262 | 1 | V1 (Cu d 77% and S p 16%) | C1 (Ce d 54%, Si s 17% and S p 11%) | 0.0039, 0.0426, 0.2299 | 0.0023 | 0.0253 | 0.1365 | allowed |
| 2.341 | 2 | V1 (Cu d 77% and S p 16%) | C2 (Ce d 65% and S p 11%) | 0.0049, 0.0001, 0.1255 | 0.0030 | 0.0001 | 0.0771 | allowed |
| 2.350 | 2 | V2 (Cu d 74% and S p 18%) | C1 (Ce d 56% and Si s 16%) | 0.0062, 0.0143, 0.2096 | 0.0039 | 0.0088 | 0.1293 | allowed |
| 2.359 | 1 | V1 (Cu d 77% and S p 16%) | C2 (Ce d 60%, Si s 12% and S p 12%) | 0.0026, 0.0021, 0.0306 | 0.0016 | 0.0013 | 0.0190 | weak |
| 2.373 | 1 | V2 (Cu d 74% and S p 18%) | C1 (Ce d 54%, Si s 17% and S p 11%) | 0.0088, 0.0002, 0.1817 | 0.0055 | 0.0001 | 0.1132 | allowed |
| 2.437 | 2 | V3 (Cu d 75% and S p 18%) | C1 (Ce d 56% and Si s 16%) | 0.0042, 0.0000, 0.0734 | 0.0027 | 0.0000 | 0.0469 | weak |
| 2.446 | 2 | V2 (Cu d 74% and S p 18%) | C2 (Ce d 65% and S p 11%) | 0.0001, 0.0871, 0.0145 | 0.0000 | 0.0559 | 0.0093 | allowed |
| 2.454 | 1 | V3 (Cu d 75% and S p 18%) | C1 (Ce d 54%, Si s 17% and S p 11%) | 0.0034, 0.0078, 0.0086 | 0.0022 | 0.0050 | 0.0056 | weak |
| 2.470 | 1 | V2 (Cu d 74% and S p 18%) | C2 (Ce d 60%, Si s 12% and S p 12%) | 0.0025, 0.0751, 0.0529 | 0.0016 | 0.0487 | 0.0343 | weak |
| 2.472 | 2 | V4 (Cu d 72% and S p 21%) | C1 (Ce d 56% and Si s 16%) | 0.0000, 0.0078, 0.0006 | 0.0000 | 0.0050 | 0.0004 | weak |
| 2.493 | 1 | V4 (Cu d 72% and S p 21%) | C1 (Ce d 54%, Si s 17% and S p 11%) | 0.0000, 0.0002, 0.0048 | 0.0000 | 0.0001 | 0.0031 | weak |

The lowest transition, at (0.4, 0, 0), goes from Cu d 78% and S p 14% to Ce d 61% and Si s 13%. It is weak, with f = 0.009 along x. The lowest allowed one at the points listed lies 0.030 eV higher, at Γ.

#### The spectrum

These are rows of VASP's imaginary part, every 0.1 eV and then every 0.5, on the 5×4×2 mesh, from just under the gap, before any shift.

```
  frequency dependent IMAGINARY DIELECTRIC FUNCTION (independent particle, no local field effects) density-density
     E(ev)      X         Y         Z
    2.000000    0.000083    0.000098    0.000625
    2.100000    0.003039    0.004208    0.023762
    2.200000    0.019639    0.035090    0.169300
    2.300000    0.043176    0.109384    0.452943
    2.400000    0.088846    0.258952    0.865193
    2.500000    0.176524    0.587007    1.326029
    2.600000    0.285506    1.082461    1.726676
    2.700000    0.399217    1.514287    1.787610
    2.800000    0.505631    1.845538    1.907504
    2.900000    0.604897    2.096799    1.999869
    3.000000    0.697539    2.289989    2.129761
    3.100000    0.817949    2.584424    2.442303
    3.200000    0.937358    3.056346    2.824873
    3.300000    1.096780    3.361267    2.987354
    3.400000    1.189269    3.584730    3.333848
    3.500000    1.289333    4.110172    3.430378
    3.600000    1.424254    4.416053    3.359455
    3.700000    1.564738    4.340390    3.148997
    3.800000    1.855302    4.159212    3.123798
    3.900000    2.446735    3.829202    3.284054
    4.000000    3.054571    4.249551    3.517922
    4.100000    3.606374    4.843108    3.764902
    4.200000    4.078959    4.870988    4.012696
    4.300000    4.729478    5.279081    4.299637
    4.400000    5.524925    5.888639    4.508379
    4.500000    6.071600    6.674470    4.687808
    4.600000    6.222477    6.990507    4.834173
    4.700000    6.533442    7.018036    5.205165
    4.800000    6.801777    6.938682    5.521319
    4.900000    7.151700    6.919541    5.647510
    5.000000    7.604985    7.426743    5.665687
    5.100000    7.848012    7.918104    6.083744
    5.200000    8.065640    8.031168    6.454350
    5.300000    7.915559    7.731132    6.721266
    5.400000    7.541611    7.494049    6.620090
    5.500000    7.182020    7.424380    6.535922
    5.600000    7.154044    7.231928    6.807092
    5.700000    7.158554    7.183006    7.235164
    5.800000    7.321144    7.093049    7.471314
    5.900000    7.306653    7.110431    7.644185
    6.000000    7.108841    7.250173    7.769085
    6.100000    6.872464    7.197988    7.682414
    6.200000    6.912300    7.049596    7.475025
    6.300000    6.992771    7.081493    7.476982
    6.400000    7.107118    7.077473    7.480299
    6.500000    7.274694    7.127127    7.333754
    6.600000    7.321931    7.198540    7.403317
    6.700000    7.281868    7.320674    7.480809
    6.800000    6.995952    7.379254    7.365453
    6.900000    6.596385    7.252903    7.180862
    7.000000    6.325347    7.119183    7.012254
    7.100000    6.068974    7.017786    6.767719
    7.200000    5.946667    7.113040    6.708616
    7.300000    5.801433    7.018659    6.712985
    7.400000    5.648587    6.800768    6.712191
    7.500000    5.551646    6.490731    6.537204
    7.600000    5.586038    6.261380    6.514334
    7.700000    5.739949    6.258026    6.655654
    7.800000    5.682851    6.444577    6.650946
    7.900000    5.578569    6.474106    6.484858
    8.000000    5.574564    6.445737    6.482882
    8.100000    5.527047    6.300129    6.438663
    8.200000    5.395480    6.029904    6.075896
    8.300000    5.202403    5.852335    5.690426
    8.400000    5.162067    5.699053    5.476625
    8.500000    5.110512    5.688130    5.347379
    8.600000    4.869149    5.468802    5.145727
    8.700000    4.707751    5.256176    5.037432
    8.800000    4.462158    5.198418    4.980816
    8.900000    4.279380    5.196658    4.812050
    9.000000    4.307587    5.132662    4.752702
    9.100000    4.313658    4.938361    4.632162
    9.200000    4.312843    4.814780    4.507087
    9.300000    4.231152    4.801203    4.542959
    9.400000    4.164869    4.603865    4.479083
    9.500000    4.132895    4.313240    4.346159
    9.600000    4.045647    4.084884    4.231995
    9.700000    3.925846    3.882090    4.102830
    9.800000    3.726894    3.708919    3.954530
    9.900000    3.689548    3.571201    3.924207
   10.000000    3.609254    3.357444    3.910159
   10.100000    3.473145    3.216320    3.834375
   10.200000    3.322595    3.216478    3.747490
   10.300000    3.206719    3.227594    3.703742
   10.400000    3.134798    3.135061    3.591796
   10.500000    3.105275    3.053484    3.573857
   10.600000    3.053024    2.987802    3.525769
   10.700000    2.940311    2.836512    3.389688
   10.800000    2.830292    2.736144    3.244324
   10.900000    2.883588    2.632415    3.156868
   11.000000    2.840410    2.530148    2.992585
   11.100000    2.839575    2.510516    2.900102
   11.200000    2.785791    2.455104    2.832938
   11.300000    2.692511    2.368065    2.769566
   11.400000    2.648966    2.278246    2.736047
   11.500000    2.568308    2.251071    2.704169
   11.600000    2.475609    2.226035    2.598348
   11.700000    2.400103    2.157093    2.520107
   11.800000    2.371329    2.151118    2.563597
   11.900000    2.357699    2.133067    2.563384
   12.000000    2.303098    2.082845    2.493946
   12.100000    2.318222    1.988866    2.409465
   12.200000    2.334434    1.872157    2.378973
   12.500000    2.090389    1.693043    2.090979
   13.000000    1.772300    1.453876    1.706185
   13.500000    1.511627    1.169571    1.377754
   14.000000    1.268136    0.977198    1.103637
   14.500000    1.094715    0.825385    0.986036
   15.000000    0.959324    0.797409    0.832367
   15.500000    0.916335    0.702973    0.770073
   16.000000    0.753410    0.657819    0.706641
   16.500000    0.674711    0.561827    0.605749
   17.000000    0.607025    0.511593    0.510278
   17.500000    0.524056    0.497043    0.451718
   18.000000    0.456259    0.429922    0.397149
   18.500000    0.404647    0.389057    0.349682
   19.000000    0.376317    0.356398    0.312728
   19.500000    0.333757    0.337438    0.290277
   20.000000    0.294347    0.298537    0.264109
   20.500000    0.735511    0.640538    0.830103
   21.000000    1.450313    1.245634    1.212330
   21.500000    1.150421    1.260492    0.816884
   22.000000    0.981563    0.926406    0.754751
   22.500000    0.842245    0.788335    0.645160
```

Every transition under 30 eV was moved up by the 0.957 eV that brings the gap to HSE06's, with its dipole kept, and ε₁ was found again. That takes the mean static permittivity from 5.98 to 5.30, with principal values from 4.98 to 5.56.

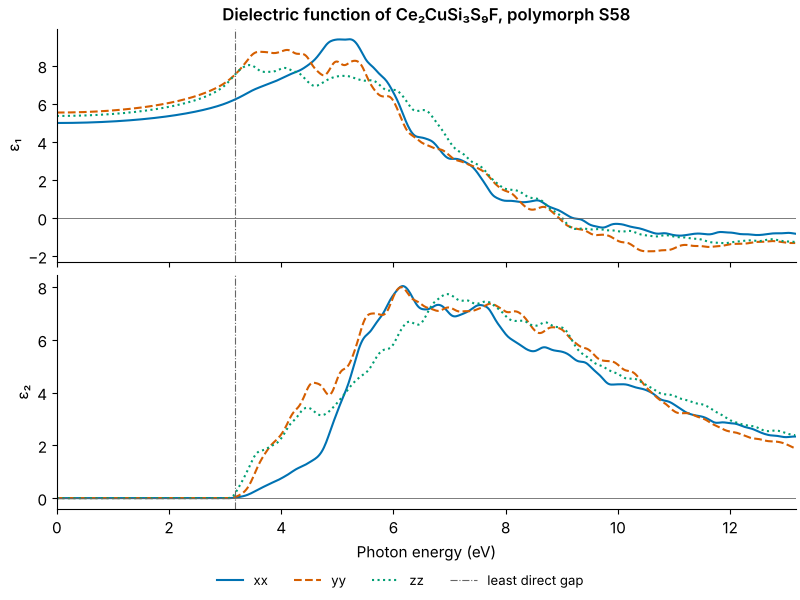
The real (top) and imaginary (bottom) diagonal parts of the dielectric tensor from independent transitions in r²SCAN+rVV10+U, moved up by 0.96 eV to HSE06's gap, smoothed by 0.05 eV.

The table gives the tensor that results, in the axes above, each value as a mean over 0.02 eV. The complex index is n + ik = √ε, the absorption coefficient is α = 4πk/λ, and the reflectance face on is |(√ε − 1)/(√ε + 1)|². In the table n, k and α are those of the mean of the tensor's diagonal, and R is the mean over its three principal polarisations.

| Energy (eV) | ε₁ xx | ε₁ yy | ε₁ zz | ε₁ xy | ε₁ xz | ε₁ yz | ε₂ xx | ε₂ yy | ε₂ zz | ε₂ xy | ε₂ xz | ε₂ yz | n | k | α (1/µm) | R (%) |
| --- | --- | --- | --- | --- | --- | --- | --- | --- | --- | --- | --- | --- | --- | --- | --- | --- |
| 0.0 | 4.99 | 5.54 | 5.36 | -0.06 | -0.01 | -0.06 | 0.00 | 0.00 | 0.00 | 0.00 | 0.00 | 0.00 | 2.301 | 0.000 | 0.00 | 15.5 |
| 0.5 | 5.01 | 5.57 | 5.39 | -0.06 | -0.01 | -0.06 | 0.00 | 0.00 | 0.00 | 0.00 | 0.00 | 0.00 | 2.307 | 0.000 | 0.00 | 15.6 |
| 1.0 | 5.07 | 5.65 | 5.47 | -0.07 | -0.01 | -0.06 | 0.00 | 0.00 | 0.00 | 0.00 | 0.00 | 0.00 | 2.323 | 0.000 | 0.00 | 15.8 |
| 1.5 | 5.18 | 5.80 | 5.61 | -0.07 | -0.01 | -0.07 | 0.00 | 0.00 | 0.00 | 0.00 | 0.00 | 0.00 | 2.352 | 0.000 | 0.00 | 16.3 |
| 2.0 | 5.35 | 6.04 | 5.84 | -0.07 | -0.01 | -0.08 | 0.00 | 0.00 | 0.00 | 0.00 | 0.00 | 0.00 | 2.397 | 0.000 | 0.00 | 16.9 |
| 2.2 | 5.44 | 6.17 | 5.97 | -0.07 | -0.01 | -0.09 | 0.00 | 0.00 | 0.00 | 0.00 | 0.00 | 0.00 | 2.421 | 0.000 | 0.00 | 17.2 |
| 2.3 | 5.49 | 6.25 | 6.04 | -0.07 | -0.01 | -0.09 | 0.00 | 0.00 | 0.00 | 0.00 | 0.00 | 0.00 | 2.434 | 0.000 | 0.00 | 17.4 |
| 2.4 | 5.54 | 6.33 | 6.12 | -0.07 | -0.01 | -0.10 | 0.00 | 0.00 | 0.00 | 0.00 | 0.00 | 0.00 | 2.449 | 0.000 | 0.00 | 17.6 |
| 2.5 | 5.60 | 6.42 | 6.22 | -0.08 | -0.01 | -0.11 | 0.00 | 0.00 | 0.00 | 0.00 | 0.00 | 0.00 | 2.466 | 0.000 | 0.00 | 17.9 |
| 2.6 | 5.67 | 6.52 | 6.32 | -0.08 | -0.01 | -0.11 | 0.00 | 0.00 | 0.00 | 0.00 | 0.00 | 0.00 | 2.484 | 0.000 | 0.00 | 18.1 |
| 2.7 | 5.74 | 6.64 | 6.44 | -0.08 | -0.01 | -0.12 | 0.00 | 0.00 | 0.00 | 0.00 | 0.00 | 0.00 | 2.505 | 0.000 | 0.00 | 18.4 |
| 2.8 | 5.82 | 6.77 | 6.58 | -0.08 | -0.01 | -0.13 | 0.00 | 0.00 | 0.00 | 0.00 | 0.00 | 0.00 | 2.528 | 0.000 | 0.00 | 18.7 |
| 2.9 | 5.91 | 6.92 | 6.75 | -0.08 | -0.01 | -0.15 | 0.00 | 0.00 | 0.00 | 0.00 | 0.00 | 0.00 | 2.554 | 0.000 | 0.00 | 19.1 |
| 3.0 | 6.01 | 7.10 | 6.97 | -0.08 | 0.00 | -0.17 | 0.00 | 0.00 | 0.00 | 0.00 | 0.00 | 0.00 | 2.587 | 0.000 | 0.00 | 19.5 |
| 3.1 | 6.13 | 7.32 | 7.28 | -0.09 | 0.00 | -0.21 | 0.00 | 0.00 | 0.00 | 0.00 | 0.00 | 0.00 | 2.629 | 0.000 | 0.00 | 20.1 |
| 3.2 | 6.26 | 7.60 | 7.62 | -0.08 | 0.01 | -0.22 | 0.03 | 0.06 | 0.27 | -0.01 | 0.01 | -0.05 | 2.676 | 0.023 | 0.74 | 20.7 |
| 3.3 | 6.40 | 7.92 | 7.90 | -0.08 | 0.01 | -0.25 | 0.06 | 0.16 | 0.62 | 0.00 | 0.02 | -0.07 | 2.722 | 0.052 | 1.73 | 21.4 |
| 3.4 | 6.57 | 8.31 | 8.03 | -0.07 | 0.00 | -0.27 | 0.12 | 0.37 | 1.04 | 0.01 | 0.02 | -0.09 | 2.765 | 0.092 | 3.17 | 22.0 |
| 3.5 | 6.73 | 8.66 | 8.02 | -0.11 | 0.00 | -0.33 | 0.22 | 0.79 | 1.53 | 0.03 | 0.03 | -0.15 | 2.797 | 0.152 | 5.37 | 22.5 |
| 3.6 | 6.85 | 8.75 | 7.73 | -0.12 | -0.01 | -0.32 | 0.34 | 1.30 | 1.80 | -0.01 | 0.04 | -0.27 | 2.796 | 0.205 | 7.47 | 22.6 |
| 3.7 | 6.96 | 8.72 | 7.67 | -0.10 | -0.03 | -0.31 | 0.44 | 1.65 | 1.81 | -0.01 | 0.05 | -0.34 | 2.799 | 0.233 | 8.74 | 22.7 |
| 3.8 | 7.07 | 8.69 | 7.68 | -0.12 | -0.03 | -0.23 | 0.55 | 1.98 | 1.96 | 0.01 | 0.04 | -0.51 | 2.808 | 0.266 | 10.25 | 22.9 |
| 3.9 | 7.18 | 8.65 | 7.71 | -0.16 | -0.04 | -0.04 | 0.64 | 2.17 | 2.04 | -0.04 | 0.08 | -0.50 | 2.816 | 0.287 | 11.36 | 23.1 |
| 4.0 | 7.33 | 8.75 | 7.86 | -0.08 | -0.12 | 0.05 | 0.75 | 2.40 | 2.24 | -0.11 | 0.10 | -0.50 | 2.842 | 0.316 | 12.82 | 23.5 |
| 4.1 | 7.46 | 8.86 | 7.90 | -0.01 | -0.20 | 0.19 | 0.87 | 2.77 | 2.63 | -0.02 | 0.04 | -0.41 | 2.865 | 0.364 | 15.14 | 24.0 |
| 4.2 | 7.60 | 8.72 | 7.70 | -0.07 | -0.20 | 0.18 | 1.01 | 3.24 | 2.90 | 0.01 | -0.07 | -0.30 | 2.861 | 0.417 | 17.74 | 24.2 |
| 4.3 | 7.71 | 8.60 | 7.67 | -0.03 | -0.15 | 0.12 | 1.14 | 3.41 | 3.11 | -0.02 | -0.13 | -0.28 | 2.862 | 0.446 | 19.44 | 24.4 |
| 4.4 | 7.86 | 8.65 | 7.38 | -0.01 | -0.10 | 0.16 | 1.23 | 3.79 | 3.42 | 0.09 | -0.16 | -0.37 | 2.865 | 0.491 | 21.88 | 24.7 |
| 4.5 | 8.07 | 8.32 | 7.07 | -0.12 | -0.05 | 0.27 | 1.35 | 4.34 | 3.44 | 0.14 | -0.19 | -0.34 | 2.847 | 0.535 | 24.39 | 24.8 |
| 4.6 | 8.31 | 7.81 | 6.89 | -0.19 | 0.02 | 0.33 | 1.48 | 4.36 | 3.25 | 0.12 | -0.17 | -0.28 | 2.821 | 0.537 | 25.02 | 24.5 |
| 4.7 | 8.69 | 7.56 | 7.04 | -0.26 | 0.01 | 0.42 | 1.67 | 4.33 | 3.12 | 0.08 | -0.11 | -0.24 | 2.837 | 0.536 | 25.53 | 24.7 |
| 4.8 | 9.12 | 7.46 | 7.22 | -0.28 | -0.01 | 0.49 | 2.08 | 3.94 | 3.18 | 0.00 | -0.15 | -0.05 | 2.867 | 0.535 | 26.03 | 24.9 |
| 4.9 | 9.33 | 8.04 | 7.37 | -0.25 | 0.06 | 0.37 | 2.72 | 3.91 | 3.38 | -0.02 | -0.19 | 0.08 | 2.928 | 0.570 | 28.31 | 25.7 |
| 5.0 | 9.39 | 8.30 | 7.45 | -0.32 | 0.10 | 0.30 | 3.27 | 4.57 | 3.61 | -0.03 | -0.13 | 0.09 | 2.965 | 0.644 | 32.64 | 26.5 |
| 5.1 | 9.35 | 7.97 | 7.47 | -0.38 | 0.13 | 0.28 | 3.83 | 4.90 | 3.87 | -0.16 | -0.11 | 0.13 | 2.961 | 0.709 | 36.67 | 26.9 |
| 5.2 | 9.40 | 8.14 | 7.46 | -0.27 | 0.11 | 0.22 | 4.32 | 4.98 | 4.14 | -0.39 | -0.05 | 0.18 | 2.983 | 0.751 | 39.58 | 27.3 |
| 5.3 | 9.34 | 8.28 | 7.35 | 0.05 | 0.11 | 0.12 | 5.09 | 5.53 | 4.40 | -0.37 | -0.08 | 0.17 | 3.003 | 0.833 | 44.76 | 28.1 |
| 5.4 | 8.92 | 8.21 | 7.26 | 0.17 | 0.14 | 0.15 | 5.79 | 6.22 | 4.59 | -0.08 | -0.06 | 0.11 | 2.997 | 0.923 | 50.54 | 28.7 |
| 5.5 | 8.32 | 7.60 | 7.19 | -0.02 | 0.16 | 0.15 | 6.17 | 6.89 | 4.73 | 0.12 | -0.04 | 0.23 | 2.952 | 1.005 | 56.01 | 28.9 |
| 5.6 | 8.03 | 6.97 | 7.26 | -0.19 | 0.18 | -0.04 | 6.31 | 6.99 | 4.96 | 0.06 | 0.01 | 0.26 | 2.917 | 1.044 | 59.24 | 29.0 |
| 5.7 | 7.72 | 6.57 | 7.14 | -0.23 | 0.15 | -0.10 | 6.68 | 7.00 | 5.37 | -0.02 | 0.04 | 0.10 | 2.889 | 1.099 | 63.51 | 29.3 |
| 5.8 | 7.43 | 6.35 | 6.86 | -0.25 | 0.17 | -0.02 | 6.91 | 6.91 | 5.61 | -0.09 | 0.06 | 0.09 | 2.858 | 1.134 | 66.64 | 29.3 |
| 5.9 | 7.13 | 6.44 | 6.65 | -0.19 | 0.17 | -0.15 | 7.35 | 7.07 | 5.64 | -0.14 | 0.11 | 0.08 | 2.849 | 1.173 | 70.17 | 29.6 |
| 6.0 | 6.58 | 6.20 | 6.76 | -0.19 | 0.18 | -0.10 | 7.71 | 7.68 | 5.79 | -0.07 | 0.20 | -0.14 | 2.839 | 1.243 | 75.61 | 30.3 |
| 6.1 | 6.01 | 5.51 | 6.63 | -0.32 | 0.03 | 0.14 | 7.99 | 8.00 | 6.27 | -0.11 | 0.32 | -0.13 | 2.795 | 1.327 | 82.07 | 30.9 |
| 6.2 | 5.21 | 4.77 | 6.29 | -0.27 | -0.14 | 0.15 | 8.06 | 7.96 | 6.59 | -0.29 | 0.24 | 0.09 | 2.712 | 1.389 | 87.30 | 31.1 |
| 6.3 | 4.57 | 4.38 | 5.80 | -0.18 | -0.22 | 0.03 | 7.77 | 7.59 | 6.72 | -0.24 | 0.11 | 0.09 | 2.624 | 1.403 | 89.60 | 30.6 |
| 6.4 | 4.25 | 4.22 | 5.59 | -0.21 | -0.15 | 0.05 | 7.34 | 7.48 | 6.55 | -0.31 | -0.01 | 0.07 | 2.570 | 1.386 | 89.90 | 30.0 |
| 6.5 | 4.25 | 3.94 | 5.67 | -0.08 | -0.13 | 0.00 | 7.15 | 7.34 | 6.60 | -0.37 | 0.01 | 0.13 | 2.552 | 1.377 | 90.73 | 29.8 |
| 6.6 | 4.14 | 3.84 | 5.66 | 0.02 | -0.16 | -0.05 | 7.14 | 7.20 | 7.00 | -0.30 | -0.07 | 0.07 | 2.548 | 1.395 | 93.33 | 30.0 |
| 6.7 | 4.03 | 3.68 | 5.29 | 0.03 | -0.09 | -0.04 | 7.24 | 7.16 | 7.39 | -0.17 | -0.15 | 0.07 | 2.529 | 1.436 | 97.49 | 30.4 |
| 6.8 | 3.68 | 3.62 | 4.90 | -0.09 | 0.01 | -0.08 | 7.35 | 7.06 | 7.54 | -0.15 | -0.19 | 0.03 | 2.494 | 1.467 | 101.14 | 30.6 |
| 6.9 | 3.30 | 3.55 | 4.49 | -0.10 | 0.15 | -0.02 | 7.24 | 7.18 | 7.72 | -0.24 | -0.13 | -0.01 | 2.457 | 1.502 | 105.07 | 30.9 |
| 7.0 | 3.08 | 3.26 | 4.00 | -0.04 | 0.19 | 0.01 | 6.97 | 7.24 | 7.73 | -0.28 | -0.01 | 0.04 | 2.401 | 1.523 | 108.04 | 30.8 |
| 7.1 | 3.13 | 3.04 | 3.61 | 0.03 | 0.16 | -0.05 | 6.86 | 7.11 | 7.59 | -0.22 | 0.15 | 0.09 | 2.361 | 1.522 | 109.50 | 30.6 |
| 7.2 | 3.05 | 2.99 | 3.45 | -0.04 | -0.01 | -0.10 | 6.95 | 7.05 | 7.45 | -0.17 | 0.22 | 0.05 | 2.344 | 1.526 | 111.35 | 30.6 |
| 7.3 | 2.91 | 2.85 | 3.23 | -0.04 | -0.16 | -0.12 | 7.04 | 7.09 | 7.52 | -0.25 | 0.11 | 0.03 | 2.325 | 1.552 | 114.82 | 30.9 |
| 7.4 | 2.72 | 2.75 | 2.92 | 0.03 | -0.14 | -0.15 | 7.17 | 7.07 | 7.40 | -0.25 | -0.04 | -0.04 | 2.295 | 1.572 | 117.89 | 31.1 |
| 7.5 | 2.37 | 2.63 | 2.83 | 0.07 | -0.07 | -0.10 | 7.33 | 7.16 | 7.35 | -0.18 | -0.07 | -0.12 | 2.274 | 1.601 | 121.68 | 31.5 |
| 7.6 | 1.94 | 2.46 | 2.60 | 0.01 | -0.03 | -0.03 | 7.30 | 7.24 | 7.44 | -0.14 | -0.08 | -0.11 | 2.239 | 1.636 | 126.02 | 32.0 |
| 7.7 | 1.47 | 2.20 | 2.24 | 0.00 | 0.02 | 0.00 | 7.21 | 7.38 | 7.45 | -0.16 | -0.07 | -0.10 | 2.188 | 1.679 | 131.03 | 32.6 |
| 7.8 | 1.09 | 1.82 | 1.92 | -0.03 | 0.04 | 0.05 | 6.80 | 7.33 | 7.27 | -0.13 | -0.04 | -0.07 | 2.113 | 1.689 | 133.50 | 32.7 |
| 7.9 | 0.98 | 1.57 | 1.69 | -0.08 | 0.02 | 0.02 | 6.50 | 7.21 | 7.14 | -0.18 | -0.02 | 0.00 | 2.062 | 1.685 | 134.89 | 32.5 |
| 8.0 | 0.89 | 1.41 | 1.50 | -0.06 | 0.03 | -0.04 | 6.19 | 7.04 | 6.88 | -0.25 | -0.05 | -0.02 | 2.011 | 1.667 | 135.16 | 32.1 |
| 8.1 | 0.91 | 1.33 | 1.49 | 0.00 | 0.08 | -0.02 | 6.01 | 7.05 | 6.72 | -0.26 | -0.01 | -0.06 | 1.995 | 1.654 | 135.75 | 31.8 |
| 8.2 | 0.86 | 1.03 | 1.45 | 0.03 | 0.05 | 0.02 | 5.89 | 7.09 | 6.71 | -0.25 | 0.04 | -0.05 | 1.971 | 1.664 | 138.32 | 32.0 |
| 8.3 | 0.82 | 0.72 | 1.31 | 0.05 | 0.01 | 0.01 | 5.74 | 6.94 | 6.74 | -0.21 | 0.05 | -0.01 | 1.936 | 1.672 | 140.67 | 32.1 |
| 8.4 | 0.84 | 0.47 | 1.08 | 0.04 | -0.02 | -0.05 | 5.60 | 6.68 | 6.63 | -0.22 | 0.00 | 0.00 | 1.891 | 1.667 | 141.95 | 32.0 |
| 8.5 | 0.91 | 0.42 | 1.04 | 0.04 | 0.05 | -0.08 | 5.55 | 6.37 | 6.51 | -0.19 | 0.00 | -0.04 | 1.869 | 1.644 | 141.61 | 31.6 |
| 8.6 | 0.94 | 0.54 | 1.00 | 0.05 | 0.01 | -0.10 | 5.65 | 6.22 | 6.55 | -0.20 | 0.06 | -0.13 | 1.874 | 1.638 | 142.81 | 31.5 |
| 8.7 | 0.73 | 0.61 | 0.76 | 0.02 | -0.05 | 0.02 | 5.74 | 6.34 | 6.70 | -0.15 | 0.01 | -0.22 | 1.871 | 1.673 | 147.55 | 32.2 |
| 8.8 | 0.55 | 0.40 | 0.44 | -0.08 | 0.00 | 0.14 | 5.63 | 6.49 | 6.56 | -0.21 | -0.06 | -0.14 | 1.831 | 1.700 | 151.62 | 32.8 |
| 8.9 | 0.47 | 0.14 | 0.31 | -0.02 | 0.06 | 0.15 | 5.58 | 6.46 | 6.47 | -0.33 | -0.01 | -0.05 | 1.801 | 1.713 | 154.56 | 33.1 |
| 9.0 | 0.32 | -0.15 | 0.05 | 0.06 | 0.05 | 0.13 | 5.55 | 6.41 | 6.49 | -0.35 | 0.04 | 0.06 | 1.765 | 1.743 | 159.03 | 33.8 |
| 9.1 | 0.14 | -0.43 | -0.37 | 0.13 | 0.02 | 0.00 | 5.48 | 6.17 | 6.30 | -0.35 | 0.04 | 0.10 | 1.699 | 1.762 | 162.49 | 34.5 |
| 9.2 | -0.02 | -0.51 | -0.58 | 0.18 | 0.00 | -0.06 | 5.31 | 5.95 | 5.91 | -0.30 | 0.07 | 0.03 | 1.637 | 1.747 | 162.90 | 34.5 |
| 9.3 | -0.04 | -0.60 | -0.57 | 0.20 | -0.07 | -0.09 | 5.16 | 5.77 | 5.57 | -0.27 | 0.02 | -0.03 | 1.598 | 1.720 | 162.14 | 34.1 |
| 9.4 | -0.15 | -0.61 | -0.54 | 0.24 | 0.00 | -0.07 | 5.18 | 5.69 | 5.43 | -0.23 | -0.02 | -0.11 | 1.584 | 1.715 | 163.41 | 34.1 |
| 9.5 | -0.37 | -0.81 | -0.61 | 0.22 | 0.00 | 0.03 | 5.00 | 5.61 | 5.27 | -0.15 | 0.02 | -0.15 | 1.538 | 1.721 | 165.74 | 34.5 |
| 9.6 | -0.43 | -0.92 | -0.59 | 0.15 | -0.02 | 0.09 | 4.80 | 5.36 | 5.08 | -0.16 | 0.00 | -0.07 | 1.495 | 1.698 | 165.25 | 34.3 |
| 9.7 | -0.51 | -0.87 | -0.58 | 0.18 | 0.00 | 0.01 | 4.62 | 5.21 | 5.03 | -0.22 | 0.01 | -0.04 | 1.473 | 1.681 | 165.25 | 34.0 |
| 9.8 | -0.47 | -0.89 | -0.66 | 0.23 | -0.02 | 0.03 | 4.34 | 5.19 | 4.89 | -0.18 | 0.01 | -0.11 | 1.446 | 1.663 | 165.17 | 33.8 |
| 9.9 | -0.31 | -1.02 | -0.64 | 0.21 | -0.01 | 0.10 | 4.29 | 5.19 | 4.79 | -0.15 | 0.00 | -0.10 | 1.440 | 1.652 | 165.75 | 33.5 |
| 10.0 | -0.31 | -1.22 | -0.70 | 0.23 | -0.04 | 0.13 | 4.31 | 5.07 | 4.71 | -0.13 | -0.01 | -0.03 | 1.417 | 1.658 | 168.04 | 33.9 |
| 10.1 | -0.34 | -1.29 | -0.72 | 0.17 | -0.01 | 0.07 | 4.32 | 4.85 | 4.56 | -0.10 | -0.05 | 0.03 | 1.389 | 1.648 | 168.67 | 34.0 |
| 10.2 | -0.44 | -1.31 | -0.65 | 0.17 | 0.01 | 0.01 | 4.28 | 4.82 | 4.51 | -0.15 | -0.03 | 0.01 | 1.379 | 1.645 | 170.01 | 34.0 |
| 10.3 | -0.50 | -1.54 | -0.75 | 0.16 | 0.03 | -0.01 | 4.20 | 4.74 | 4.54 | -0.17 | -0.05 | -0.04 | 1.353 | 1.661 | 173.42 | 34.7 |
| 10.4 | -0.55 | -1.72 | -0.87 | 0.22 | 0.09 | 0.03 | 4.16 | 4.48 | 4.42 | -0.25 | -0.01 | -0.09 | 1.310 | 1.662 | 175.15 | 35.2 |
| 10.5 | -0.65 | -1.75 | -0.92 | 0.33 | 0.05 | 0.09 | 4.10 | 4.20 | 4.29 | -0.20 | 0.07 | -0.08 | 1.271 | 1.650 | 175.63 | 35.5 |
| 10.6 | -0.75 | -1.75 | -0.95 | 0.35 | -0.01 | 0.12 | 4.00 | 4.00 | 4.19 | -0.13 | 0.05 | -0.02 | 1.240 | 1.639 | 176.12 | 35.7 |
| 10.7 | -0.85 | -1.73 | -0.98 | 0.36 | 0.00 | 0.10 | 3.83 | 3.79 | 4.02 | -0.08 | 0.01 | 0.05 | 1.198 | 1.620 | 175.67 | 35.8 |
| 10.8 | -0.79 | -1.68 | -0.91 | 0.38 | 0.01 | -0.02 | 3.69 | 3.65 | 3.93 | -0.03 | 0.03 | 0.05 | 1.183 | 1.589 | 173.93 | 35.3 |
| 10.9 | -0.83 | -1.70 | -0.91 | 0.34 | 0.00 | -0.03 | 3.68 | 3.49 | 3.93 | 0.06 | 0.02 | -0.08 | 1.167 | 1.583 | 174.90 | 35.5 |
| 11.0 | -0.91 | -1.61 | -0.98 | 0.30 | 0.00 | 0.07 | 3.55 | 3.28 | 3.89 | 0.07 | 0.02 | -0.11 | 1.139 | 1.569 | 174.90 | 35.5 |
| 11.1 | -0.93 | -1.45 | -1.02 | 0.26 | 0.00 | 0.13 | 3.41 | 3.20 | 3.77 | 0.10 | 0.03 | -0.06 | 1.119 | 1.546 | 173.88 | 35.1 |
| 11.2 | -0.91 | -1.40 | -1.01 | 0.21 | -0.01 | 0.13 | 3.26 | 3.23 | 3.73 | 0.07 | 0.03 | 0.00 | 1.112 | 1.531 | 173.81 | 34.8 |
| 11.3 | -0.85 | -1.45 | -1.08 | 0.24 | -0.01 | 0.11 | 3.17 | 3.20 | 3.66 | 0.07 | 0.02 | 0.03 | 1.096 | 1.527 | 174.84 | 34.9 |
| 11.4 | -0.81 | -1.48 | -1.08 | 0.20 | -0.02 | 0.06 | 3.12 | 3.09 | 3.58 | 0.11 | 0.02 | 0.06 | 1.079 | 1.513 | 174.76 | 34.9 |
| 11.5 | -0.83 | -1.47 | -1.14 | 0.17 | -0.02 | 0.02 | 3.09 | 3.03 | 3.56 | 0.08 | 0.01 | 0.01 | 1.068 | 1.512 | 176.23 | 35.0 |
| 11.6 | -0.87 | -1.53 | -1.24 | 0.17 | -0.01 | 0.06 | 3.01 | 2.93 | 3.47 | 0.05 | 0.02 | -0.04 | 1.037 | 1.513 | 177.88 | 35.7 |
| 11.7 | -0.84 | -1.50 | -1.30 | 0.20 | -0.04 | 0.11 | 2.87 | 2.78 | 3.32 | 0.05 | 0.03 | -0.02 | 1.003 | 1.490 | 176.70 | 35.7 |
| 11.8 | -0.72 | -1.48 | -1.30 | 0.22 | -0.04 | 0.12 | 2.85 | 2.70 | 3.21 | 0.07 | -0.02 | 0.03 | 0.995 | 1.468 | 175.59 | 35.3 |
| 11.9 | -0.76 | -1.45 | -1.33 | 0.22 | -0.01 | 0.10 | 2.88 | 2.58 | 3.09 | 0.11 | -0.02 | 0.05 | 0.975 | 1.460 | 176.05 | 35.6 |
| 12.0 | -0.76 | -1.37 | -1.29 | 0.17 | 0.00 | 0.09 | 2.83 | 2.52 | 2.94 | 0.14 | -0.01 | 0.07 | 0.962 | 1.436 | 174.69 | 35.2 |
| 12.1 | -0.81 | -1.36 | -1.24 | 0.15 | 0.01 | 0.08 | 2.83 | 2.49 | 2.87 | 0.12 | 0.00 | 0.08 | 0.954 | 1.431 | 175.50 | 35.2 |
| 12.2 | -0.86 | -1.36 | -1.21 | 0.15 | -0.01 | 0.05 | 2.74 | 2.42 | 2.80 | 0.10 | 0.02 | 0.10 | 0.934 | 1.420 | 175.60 | 35.4 |
| 12.3 | -0.85 | -1.34 | -1.18 | 0.18 | -0.03 | 0.02 | 2.67 | 2.33 | 2.75 | 0.12 | 0.00 | 0.09 | 0.920 | 1.404 | 174.97 | 35.2 |
| 12.4 | -0.88 | -1.28 | -1.18 | 0.16 | -0.02 | -0.02 | 2.63 | 2.26 | 2.73 | 0.16 | -0.02 | 0.08 | 0.911 | 1.394 | 175.16 | 35.2 |
| 12.5 | -0.90 | -1.25 | -1.22 | 0.13 | -0.01 | -0.03 | 2.53 | 2.25 | 2.67 | 0.18 | -0.03 | 0.01 | 0.895 | 1.387 | 175.67 | 35.3 |
| 12.6 | -0.87 | -1.25 | -1.19 | 0.09 | 0.02 | 0.03 | 2.44 | 2.19 | 2.55 | 0.18 | -0.04 | 0.00 | 0.875 | 1.368 | 174.70 | 35.3 |
| 12.7 | -0.83 | -1.21 | -1.11 | 0.06 | 0.04 | 0.04 | 2.38 | 2.15 | 2.53 | 0.17 | 0.00 | 0.02 | 0.874 | 1.347 | 173.35 | 34.6 |
| 12.8 | -0.80 | -1.21 | -1.13 | 0.04 | 0.01 | 0.04 | 2.37 | 2.15 | 2.57 | 0.15 | 0.02 | 0.04 | 0.876 | 1.347 | 174.75 | 34.5 |
| 12.9 | -0.81 | -1.25 | -1.20 | 0.03 | 0.02 | 0.01 | 2.34 | 2.12 | 2.54 | 0.13 | 0.01 | 0.05 | 0.862 | 1.353 | 176.84 | 35.1 |
| 13.0 | -0.78 | -1.30 | -1.24 | 0.03 | 0.01 | 0.02 | 2.30 | 2.05 | 2.45 | 0.11 | 0.04 | 0.01 | 0.841 | 1.347 | 177.45 | 35.5 |
| 13.1 | -0.79 | -1.32 | -1.24 | 0.02 | -0.03 | 0.05 | 2.34 | 1.94 | 2.40 | 0.09 | 0.04 | 0.03 | 0.829 | 1.343 | 178.32 | 35.9 |
| 13.5 | -0.92 | -1.22 | -1.34 | 0.06 | -0.03 | -0.02 | 2.07 | 1.66 | 2.05 | 0.10 | -0.04 | 0.06 | 0.737 | 1.306 | 178.74 | 37.9 |
| 14.0 | -0.98 | -1.07 | -1.28 | -0.01 | 0.00 | 0.00 | 1.72 | 1.43 | 1.68 | 0.11 | 0.01 | 0.04 | 0.650 | 1.238 | 175.60 | 39.0 |
| 14.5 | -0.81 | -0.93 | -1.07 | -0.01 | -0.03 | -0.02 | 1.51 | 1.15 | 1.37 | 0.06 | -0.01 | 0.01 | 0.593 | 1.134 | 166.68 | 38.3 |
| 15.0 | -0.72 | -0.78 | -0.95 | 0.01 | 0.01 | 0.01 | 1.25 | 0.96 | 1.07 | 0.07 | -0.03 | 0.02 | 0.523 | 1.044 | 158.67 | 38.9 |
| 15.5 | -0.58 | -0.54 | -0.76 | -0.02 | -0.01 | 0.01 | 1.09 | 0.83 | 0.97 | 0.04 | 0.00 | 0.01 | 0.510 | 0.942 | 147.98 | 35.7 |
| 16.0 | -0.50 | -0.45 | -0.60 | -0.03 | 0.01 | -0.01 | 0.94 | 0.78 | 0.83 | 0.04 | 0.01 | 0.00 | 0.490 | 0.871 | 141.19 | 34.3 |
| 16.5 | -0.41 | -0.33 | -0.49 | -0.01 | -0.01 | 0.00 | 0.90 | 0.70 | 0.75 | 0.02 | 0.00 | 0.00 | 0.488 | 0.805 | 134.69 | 31.9 |
| 17.0 | -0.31 | -0.28 | -0.38 | -0.02 | 0.00 | 0.00 | 0.74 | 0.64 | 0.70 | 0.00 | -0.01 | 0.00 | 0.469 | 0.738 | 127.18 | 30.6 |
| 17.5 | -0.22 | -0.17 | -0.31 | -0.01 | 0.00 | 0.01 | 0.67 | 0.55 | 0.60 | 0.02 | 0.00 | 0.00 | 0.456 | 0.663 | 117.51 | 28.8 |
| 18.0 | -0.15 | -0.04 | -0.21 | -0.01 | -0.01 | 0.00 | 0.59 | 0.51 | 0.50 | 0.02 | 0.00 | 0.02 | 0.457 | 0.586 | 106.87 | 26.0 |
| 18.5 | -0.04 | 0.03 | -0.09 | -0.01 | 0.01 | -0.01 | 0.52 | 0.49 | 0.45 | 0.01 | 0.00 | 0.01 | 0.475 | 0.510 | 95.70 | 22.2 |
| 19.0 | 0.06 | 0.13 | 0.01 | -0.01 | 0.00 | 0.00 | 0.45 | 0.43 | 0.39 | 0.01 | 0.00 | 0.00 | 0.497 | 0.427 | 82.27 | 18.2 |
| 19.5 | 0.18 | 0.22 | 0.12 | -0.01 | 0.00 | 0.00 | 0.40 | 0.39 | 0.35 | 0.01 | 0.00 | 0.01 | 0.542 | 0.350 | 69.20 | 13.5 |
| 20.0 | 0.30 | 0.33 | 0.25 | 0.00 | 0.00 | -0.01 | 0.37 | 0.36 | 0.31 | 0.00 | 0.00 | 0.00 | 0.612 | 0.284 | 57.52 | 8.7 |
| 20.5 | 0.44 | 0.46 | 0.40 | 0.00 | 0.00 | 0.00 | 0.33 | 0.33 | 0.29 | 0.00 | 0.00 | 0.01 | 0.694 | 0.227 | 47.19 | 5.0 |
| 21.0 | 0.73 | 0.70 | 0.70 | 0.02 | -0.01 | -0.01 | 0.30 | 0.30 | 0.27 | 0.01 | 0.01 | 0.00 | 0.859 | 0.168 | 35.83 | 1.4 |
| 21.5 | 1.30 | 1.17 | 1.11 | 0.01 | -0.04 | 0.06 | 0.87 | 0.72 | 0.94 | 0.06 | -0.06 | -0.08 | 1.152 | 0.365 | 79.57 | 3.3 |
| 22.0 | 0.38 | 0.76 | 0.14 | 0.01 | 0.05 | 0.02 | 1.39 | 1.30 | 1.15 | 0.01 | 0.06 | 0.04 | 0.943 | 0.680 | 151.53 | 11.7 |
| 22.5 | 0.26 | 0.14 | 0.16 | -0.01 | 0.00 | 0.06 | 1.17 | 1.23 | 0.82 | 0.03 | 0.00 | 0.06 | 0.798 | 0.673 | 153.57 | 13.6 |
| 23.0 | 0.03 | 0.00 | 0.08 | -0.04 | 0.00 | -0.05 | 0.97 | 0.91 | 0.75 | -0.01 | -0.01 | 0.05 | 0.676 | 0.648 | 151.10 | 16.3 |
| 23.5 | 0.00 | -0.02 | 0.11 | -0.02 | 0.00 | -0.03 | 0.84 | 0.78 | 0.64 | -0.02 | 0.00 | -0.01 | 0.625 | 0.602 | 143.35 | 16.7 |

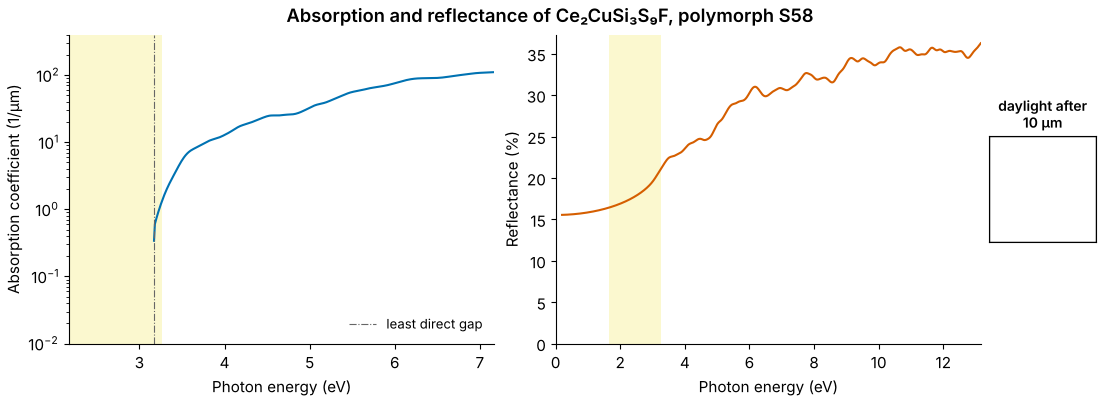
The absorption coefficient of the mean permittivity (left), and the reflectance face on as a mean over polarisations, smoothed by 0.05 eV (middle), moved up by 0.96 eV to HSE06's gap. Yellow marks the visible range. The square is the colour of daylight after 10 µm of the crystal, with no loss to reflection.

Daylight that has passed 10 µm of the crystal has the CIELAB coordinates L* 100, a* 0, b* 0, which is colourless. With no shift it has L* 75, a* 52, b* 128, which is orange. Daylight and the eye are the CIE's standards, D65 and the observer of 1931. Excitons, which are left out, absorb below the gap, and so could colour it.

These are the most prominent peaks of the mean ε₂ between bands below 13 eV, after smoothing by 0.1 eV. The shares are those of the transitions within 0.25 eV of each, by the shells on which they start and end.

| Energy (eV) | ε₂ | Largest shares |
| --- | --- | --- |
| 6.20 | 7.41 | S p → Ce d 21%, S p → Ce f 20% and Cu d → Ce f 17% |

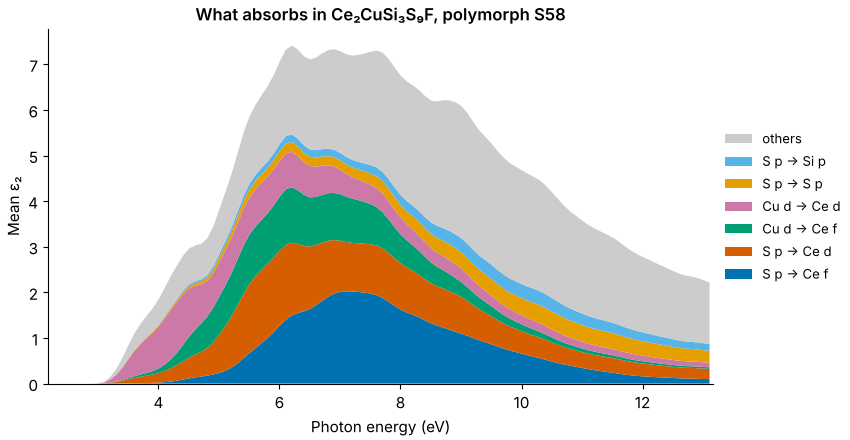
The mean ε₂, moved up by 0.96 eV to HSE06's gap, smoothed by 0.1 eV and split by the shells on which its transitions start and end. The shares are those at the coarser mesh's points, by the states' weights in the atoms' spheres.

#### Energy loss and films

A fast electron loses energy in proportion to −Im(1/ε), which peaks at a plasmon, where ε₁ passes through zero. A peak at which ε₁ stays far from zero comes from transitions between bands, and the main plasmon can lie above the range shown. Local fields, which are left out, move such peaks, and transitions above 30 eV count here only by their static part.

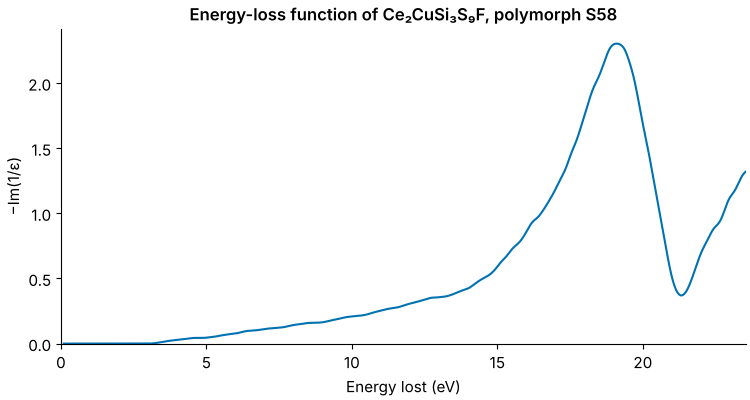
The loss function of the mean permittivity, as fast electrons would see it at small angles, moved up by 0.96 eV to HSE06's gap, smoothed by 0.1 eV.

| Peak (eV) | −Im(1/ε) | ε₁ there | ε₂ there |
| --- | --- | --- | --- |
| 19.10 | 2.30 | 0.09 | 0.42 |

A free-standing film of thickness d passes the share |(1 − r²) e^(iδ) / (1 − r² e^(2iδ))|² of the light, with r = (√ε − 1)/(√ε + 1) and δ = 2π √ε d/λ. The table gives it in %, for the mean permittivity.

| Wavelength (nm) | 50 nm | 200 nm | 1000 nm |
| --- | --- | --- | --- |
| 193 | 0.7 | 0.0 | 0.0 |
| 248 | 11.1 | 0.1 | 0.0 |
| 355 | 50.5 | 23.1 | 0.3 |
| 405 | 50.0 | 46.2 | 88.6 |
| 486 | 48.3 | 98.6 | 75.5 |
| 589 | 52.2 | 54.8 | 77.9 |
| 656 | 55.6 | 51.4 | 64.6 |
| 1064 | 73.3 | 88.5 | 56.0 |
| 1550 | 84.7 | 55.4 | 99.9 |
| 2500 | 93.3 | 57.6 | 83.9 |

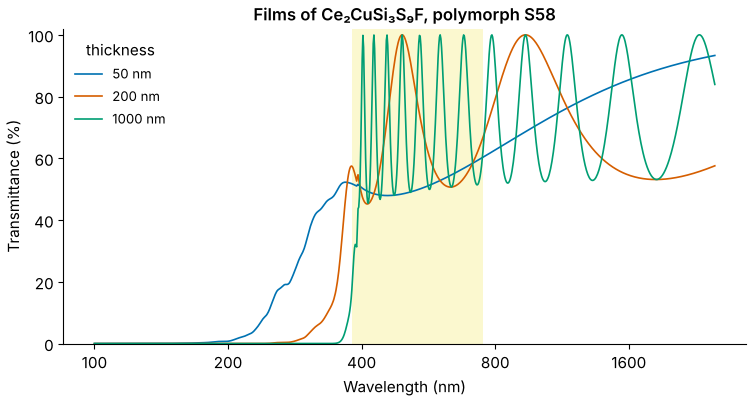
The transmittance of free-standing films of fine grains, with their interference fringes, moved up by 0.96 eV to HSE06's gap. Yellow marks the visible range.

#### Refractive index

Under the gap the principal indices are the roots of the tensor's eigenvalues, and the birefringence is the greatest less the least. The lattice's part, which lowers the index in the infrared, is left out.

| Wavelength (nm) | Least | Middle | Greatest | Mean | Birefringence |
| --- | --- | --- | --- | --- | --- |
| 405 | 2.464 | 2.645 | 2.719 | 2.609 | 0.254 |
| 486 | 2.373 | 2.494 | 2.555 | 2.474 | 0.182 |
| 589 | 2.321 | 2.424 | 2.479 | 2.408 | 0.158 |
| 656 | 2.302 | 2.399 | 2.452 | 2.384 | 0.150 |
| 1064 | 2.257 | 2.342 | 2.391 | 2.330 | 0.134 |
| 1550 | 2.244 | 2.326 | 2.374 | 2.314 | 0.130 |
| 2500 | 2.237 | 2.317 | 2.364 | 2.306 | 0.128 |
| 5000 | 2.233 | 2.313 | 2.360 | 2.302 | 0.127 |

The Abbe number is (n₅₈₉ − 1)/(n₄₈₆ − n₆₅₆) = 1.4080/0.08952 = 16. Infrared phonons and excitons, which are missing, would both lower it.

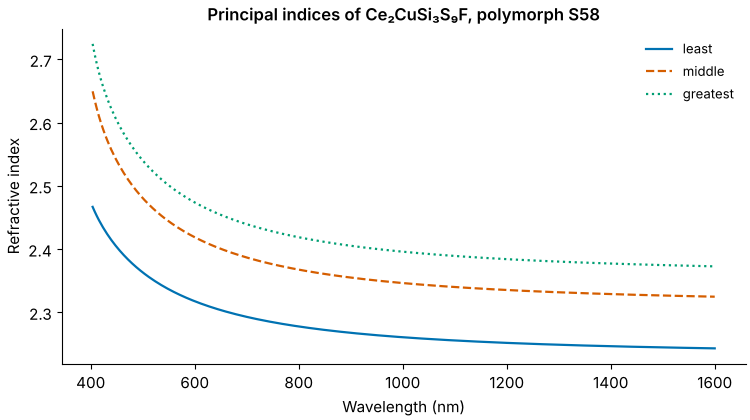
The three principal refractive indices where the crystal doesn't absorb by direct transitions, moved up by 0.96 eV to HSE06's gap. The lattice's part is left out.

Up to 2.38 eV the mean permittivity fits Sellmeier's form n² = 2.8390 + 2.4580 λ²/(λ² − 0.05924), with λ in µm, and misses by 3.6e-04 as a root mean square. From it come the group index, n − λ dn/dλ, and the dispersion of the group velocity, λ³/(2πc²) d²n/dλ². The lattice's part, which turns the dispersion negative in the infrared, is left out.

| Wavelength (nm) | Index | Group index | Dispersion (fs²/mm) |
| --- | --- | --- | --- |
| 589 | 2.409 | 2.662 | 983 |
| 656 | 2.385 | 2.576 | 789 |
| 1064 | 2.331 | 2.392 | 370 |
| 1550 | 2.315 | 2.343 | 233 |
| 2500 | 2.307 | 2.317 | 138 |

#### As a solar absorber

A film of thickness d with a mirror behind it absorbs the share 1 − exp(−2αd) of each energy in the standard spectrum AM1.5G (ASTM G173, 1000 W/m²), which gives its short-circuit current J. Its dark current is taken as the emission of a perfect absorber with its gap of 3.1358 eV, without spin–orbit coupling, at 300 K: J₀ = 2πq (kT)³ (x² + 2x + 2) exp(−x)/(h³c²) = 8.57e-47 mA/cm², with q the electron's charge and x the gap over kT. So a weak edge lowers the current, and isn't allowed to raise the open-circuit voltage, V = kT ln(J/J₀ + 1)/q. The efficiency is the greatest power on the diode's curve, J × V × the fill factor, over the sunlight's. All the sunlight above the gap would give 1.2 mA/cm² and 3.2%, which is Shockley and Queisser's limit. Defects, reflection and transport are left out.

| Thickness (nm) | J (mA/cm²) | Share of the light above the gap (%) | V (V) | Fill factor | Efficiency (%) |
| --- | --- | --- | --- | --- | --- |
| 50 | 0.38 | 31 | 2.717 | 0.947 | 1.0 |
| 100 | 0.59 | 48 | 2.728 | 0.947 | 1.5 |
| 200 | 0.79 | 64 | 2.736 | 0.947 | 2.1 |
| 500 | 0.99 | 81 | 2.742 | 0.947 | 2.6 |
| 1000 | 1.08 | 88 | 2.744 | 0.947 | 2.8 |
| 2000 | 1.12 | 92 | 2.745 | 0.947 | 2.9 |
| 5000 | 1.14 | 92 | 2.745 | 0.947 | 3.0 |

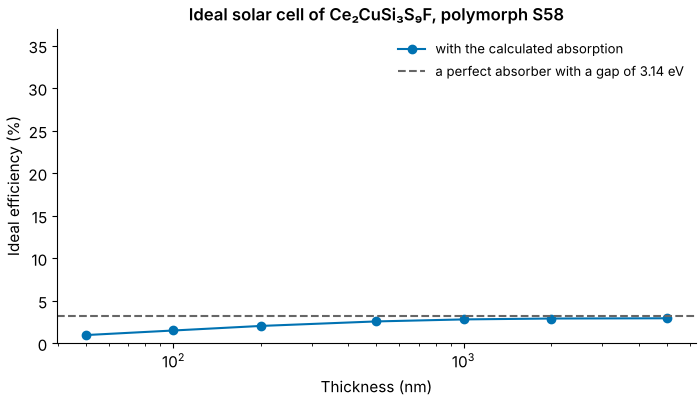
An ideal solar cell's efficiency against the film's thickness, with two passes of the light and a perfect absorber's dark current.

#### Error bars

Each value was found again from the coarser mesh's spectrum, and with the gap raised by its own error bar. Its error bar is the root of the sum of the two changes' squares. That covers the sampling of the Brillouin zone alone. The last column has each value with r²SCAN+rVV10+U's own gap, and so shows how much it hangs on the functional. Neither covers excitons, local fields or the lattice's motion.

|  | Finer mesh | Coarser mesh | Gap raised by its error bar | ± | With no shift |
| --- | --- | --- | --- | --- | --- |
| Mean electronic permittivity after the shift | 5.297 | 5.329 | 5.292 | 0.032 | 5.978 |
| Least principal permittivity | 4.983 | 4.979 | 4.979 | 0.006 | 5.577 |
| Greatest principal permittivity | 5.563 | 5.647 | 5.559 | 0.084 | 6.317 |
| Mean index at 589 nm | 2.4080 | 2.4162 | 2.4067 | 0.0083 | 2.6726 |
| Birefringence at 589 nm without local fields | 0.1577 | 0.1798 | 0.1574 | 0.0220 | 0.2591 |
| Abbe number | 15.7 | 15.5 | 15.8 | 0.2 | – |
| Energy at which absorption first reaches 1 per µm (eV) | 3.231 | 3.176 | 3.238 | 0.056 | 2.319 |
| Absorption 0.5 eV above the least direct gap (1/µm) | 8.37 | 7.28 | 8.39 | 1.09 | 6.08 |
| Absorption 1 eV above the least direct gap (1/µm) | 17.12 | 16.96 | 17.15 | 0.16 | 12.99 |
| Ideal solar efficiency of a 500 nm film (%) | 2.58 | 2.73 | 2.55 | 0.15 | 15.50 |
| Ideal solar efficiency of a 2 µm film (%) | 2.92 | 2.95 | 2.88 | 0.05 | 17.63 |
| Solar limit of a perfect absorber with the same gap (%) | 3.20 | 3.20 | 3.16 | 0.04 | 19.02 |
| Reflectance at 589 nm (%) | 17.06 | 17.18 | 17.04 | 0.12 | 20.72 |

The error bar of HSE06's gaps is the 0.0069 eV between its two meshes, and covers the mesh alone.

#### Limits

The run with spin–orbit coupling gave no result, because the electrons didn't settle.

The filling of the f shell comes from one start, and other fillings weren't searched here.

The shift rests on HSE06. Another hybrid can give another gap, which the error bars don't cover.

Local fields differ between the axes, so they can change the birefringence by far more than its error bar here. A self-consistent response to a field includes them, and this spectrum doesn't.

Gaussians at a few k-points give the absorption just above the edge as separate bumps, and what they spill under the least direct gap is cut from ε₂ but kept in ε₁. So the onset and any thin film's efficiency are rough.

Transitions within an open shell (d–d or f–f), which are weak but can set a crystal's colour, aren't described by independent electrons. Nor are the multiplets and the pull of a hole left in such a shell, so an edge that starts on one is rough.



Further known sources of error: the limited number of empty bands.

